# Simulated properties of CsNa5O3, polymorph S18

The nominal charges in CsNa5O3 are Cs +1, Na +1 and O -2. A structure search gave the polymorphs and their orderings their names. “The learned potential” is the interatomic potential of that search. PET-MAD and PET-OMat are open learned potentials, and are named wherever they're used. Our DFT code, like VASP, is a plane-wave DFT code. These logs supplement a report on the compound, whose other calculations supply the inputs that aren't derived here.

S18, an ordered state, as relaxed in r²SCAN+rVV10 with no U, in fractional coordinates:
P21/m; a 3.857, b 3.866, c 19.946, α 90.0, β 95.5, γ 90.0
Cs 2e 0.548 0.250 0.090
Na 2e 0.181 0.250 0.362
Na 2e 0.250 0.250 0.500
Na 2e 0.681 0.750 0.362
Na 2e 0.113 0.250 0.225
Na 2e 0.612 0.750 0.225
O 2e 0.215 0.750 0.431
O 2e 0.079 0.750 0.158
O 2e 0.646 0.250 0.293
Cs has 4 O at 3.04–3.06 Å; Na has 4 O at 2.34–2.37 Å.
By those neighbours, the Cs polyhedra share corners and edges with one another and form sheets; the Na polyhedra share corners and edges with one another and form sheets. All the bonds between cations and anions together form sheets.

A calculation below may use another cell or other axes, or relax the structure again.

## Vibrations at the zone centre, in DFT: polymorph S18 of CsNa5O3

### The relaxed cell

Frequencies are curvatures of the energy at its minimum, and a low one moves a lot with a small error in the structure. So the cell and the atoms were relaxed again with the settings that give the forces: r²SCAN+rVV10 in our DFT code, with projector-augmented waves up to 500 eV and a mesh of 8×8×2 k-points through Γ. All the runs here are without spin polarisation or spin–orbit coupling. Our DFT code's steps follow, between which the energy can also shift slightly as the basis follows the cell. The aim was forces under 0.004 eV/Å and stresses under 0.01 GPa.

| Step | Energy above the lowest (meV/atom) | Largest force component (eV/Å) | Pressure (GPa) |
| --- | --- | --- | --- |
| 1 | 5.890 | 0.0392 | 0.218 |
| 2 | 5.857 | 0.0117 | 0.174 |
| 3 | 5.715 | 0.0138 | -0.025 |
| 4 | 4.957 | 0.0433 | -0.005 |
| 5 | 2.140 | 0.0585 | -0.082 |
| 6 | 0.111 | 0.0328 | -0.064 |
| 7 | 0.028 | 0.0174 | -0.022 |
| 8 | 0.000 | 0.0008 | -0.001 |

The volume went from 16.447 to 15.957 Å³ per atom. The total energy at rest is -1648.1807 eV per atom, which compares only with runs of the same build and settings. The space group is P4/nmm and the point group 4/mmm. The gap on this mesh is 2.43 eV. The primitive cell that it returned, averaged over that symmetry, has these vectors, as rows in Å. They fix the Cartesian axes x, y and z of every tensor below:

```
 3.8736   0.0000   0.1916
 0.0000   3.8783   0.0000
-0.9434   0.0000  19.0728
```

These are also the axes a, b and c to which the modes' labels refer.

| Atom | Fractional coordinates in the primitive cell |
| --- | --- |
| O1 | 0.25000 0.75000 0.42832 |
| O2 | 0.75000 0.25000 0.57168 |
| O3 | 0.25000 0.75000 0.14417 |
| O4 | 0.75000 0.25000 0.28480 |
| O5 | 0.25000 0.75000 0.71520 |
| O6 | 0.75000 0.25000 0.85583 |
| Na1 | 0.25000 0.25000 0.35664 |
| Na2 | 0.75000 0.75000 0.64336 |
| Na3 | 0.25000 0.25000 0.50000 |
| Na4 | 0.75000 0.75000 0.50000 |
| Na5 | 0.75000 0.75000 0.35664 |
| Na6 | 0.25000 0.25000 0.21417 |
| Na7 | 0.75000 0.75000 0.21417 |
| Na8 | 0.25000 0.25000 0.64336 |
| Na9 | 0.25000 0.25000 0.78583 |
| Na10 | 0.75000 0.75000 0.78583 |
| Cs1 | 0.75000 0.25000 0.07486 |
| Cs2 | 0.25000 0.75000 0.92514 |

### Displaced cells and force constants

Each atom that symmetry doesn't relate to an earlier one was moved by 0.015 Å, in as many directions as its site's symmetry needs, and in both senses unless symmetry turns one into the other. That takes 14 cells, where there would be 108 without symmetry. Our DFT code returned these energies in eV (at zero smearing) and forces along x, y and z in eV/Å, with the shifts in Å:

```
at rest; energy -29667.252932
O1 0.00000 0.00000 0.00000
O2 0.00000 0.00000 0.00000
O3 0.00000 0.00000 -0.00009
O4 0.00001 0.00000 -0.00025
O5 -0.00001 0.00000 0.00025
O6 0.00000 0.00000 0.00009
Na1 0.00000 0.00000 0.00002
Na2 0.00000 0.00000 -0.00002
Na3 0.00000 0.00000 0.00000
Na4 0.00000 0.00000 0.00000
Na5 0.00000 0.00000 0.00002
Na6 0.00000 0.00000 0.00000
Na7 0.00000 0.00000 0.00000
Na8 0.00000 0.00000 -0.00002
Na9 0.00000 0.00000 0.00000
Na10 0.00000 0.00000 0.00000
Cs1 0.00004 0.00000 -0.00083
Cs2 -0.00004 0.00000 0.00083

O1 moved by 0.00226 0.00000 0.01483; energy -29667.252072
O1 -0.00811 0.00000 -0.11480
O2 0.00044 0.00000 0.00826
O3 -0.00048 0.00000 0.00997
O4 0.00042 0.00000 0.00800
O5 -0.00057 0.00000 0.01182
O6 -0.00049 0.00000 0.00994
Na1 0.00060 0.00000 0.02782
Na2 0.00029 0.00000 -0.00658
Na3 0.00053 0.00000 0.02844
Na4 0.00298 0.00000 0.02859
Na5 0.00240 0.00000 0.02787
Na6 0.00035 0.00000 -0.00625
Na7 0.00028 0.00000 -0.00625
Na8 0.00036 0.00000 -0.00658
Na9 0.00027 0.00000 -0.00541
Na10 0.00027 0.00000 -0.00541
Cs1 0.00028 0.00000 -0.00553
Cs2 0.00019 0.00000 -0.00390

O1 moved by -0.00226 0.00000 -0.01483; energy -29667.252072
O1 0.00812 0.00000 0.11481
O2 -0.00042 0.00000 -0.00829
O3 0.00049 0.00000 -0.01015
O4 -0.00042 0.00000 -0.00848
O5 0.00055 0.00000 -0.01131
O6 0.00048 0.00000 -0.00976
Na1 -0.00053 0.00000 -0.02843
Na2 -0.00029 0.00000 0.00653
Na3 -0.00060 0.00000 -0.02779
Na4 -0.00241 0.00000 -0.02785
Na5 -0.00297 0.00000 -0.02858
Na6 -0.00035 0.00000 0.00627
Na7 -0.00028 0.00000 0.00627
Na8 -0.00036 0.00000 0.00652
Na9 -0.00027 0.00000 0.00541
Na10 -0.00027 0.00000 0.00541
Cs1 -0.00019 0.00000 0.00387
Cs2 -0.00028 0.00000 0.00556

O3 moved by 0.00226 0.00000 0.01483; energy -29667.252265
O1 -0.00049 0.00000 0.01006
O2 -0.00049 0.00000 0.00985
O3 -0.00420 0.00000 -0.08939
O4 0.00064 0.00000 0.00564
O5 -0.00050 0.00000 0.01018
O6 -0.00039 0.00000 0.00850
Na1 0.00034 0.00000 -0.00594
Na2 0.00024 0.00000 -0.00497
Na3 0.00024 0.00000 -0.00490
Na4 0.00024 0.00000 -0.00490
Na5 0.00026 0.00000 -0.00595
Na6 0.00004 0.00000 0.03143
Na7 0.00403 0.00000 0.03167
Na8 0.00024 0.00000 -0.00496
Na9 0.00024 0.00000 -0.00481
Na10 0.00024 0.00000 -0.00481
Cs1 -0.00101 0.00000 0.02812
Cs2 0.00032 0.00000 -0.00482

O3 moved by -0.00226 0.00000 -0.01483; energy -29667.252273
O1 0.00049 0.00000 -0.01006
O2 0.00049 0.00000 -0.00986
O3 0.00377 0.00000 0.08828
O4 -0.00059 0.00000 -0.00620
O5 0.00048 0.00000 -0.00969
O6 0.00038 0.00000 -0.00832
Na1 -0.00033 0.00000 0.00596
Na2 -0.00025 0.00000 0.00494
Na3 -0.00024 0.00000 0.00490
Na4 -0.00024 0.00000 0.00490
Na5 -0.00026 0.00000 0.00597
Na6 -0.00011 0.00000 -0.03084
Na7 -0.00340 0.00000 -0.03097
Na8 -0.00025 0.00000 0.00494
Na9 -0.00024 0.00000 0.00481
Na10 -0.00024 0.00000 0.00481
Cs1 0.00094 0.00000 -0.03006
Cs2 -0.00040 0.00000 0.00648

O4 moved by 0.00226 0.00000 0.01483; energy -29667.252070
O1 0.00043 0.00000 0.00823
O2 -0.00056 0.00000 0.01157
O3 0.00060 0.00000 0.00586
O4 -0.00870 0.00000 -0.11473
O5 -0.00058 0.00000 0.01169
O6 -0.00049 0.00000 0.01002
Na1 0.00290 0.00000 0.02865
Na2 0.00028 0.00000 -0.00572
Na3 0.00029 0.00000 -0.00657
Na4 0.00036 0.00000 -0.00656
Na5 0.00052 0.00000 0.02850
Na6 0.00280 0.00000 0.02883
Na7 0.00058 0.00000 0.02876
Na8 0.00028 0.00000 -0.00572
Na9 0.00027 0.00000 -0.00545
Na10 0.00027 0.00000 -0.00544
Cs1 0.00054 0.00000 -0.00798
Cs2 0.00020 0.00000 -0.00392

O4 moved by -0.00226 0.00000 -0.01483; energy -29667.252077
O1 -0.00041 0.00000 -0.00826
O2 0.00056 0.00000 -0.01156
O3 -0.00063 0.00000 -0.00599
O4 0.00877 0.00000 0.11419
O5 0.00055 0.00000 -0.01117
O6 0.00049 0.00000 -0.00984
Na1 -0.00234 0.00000 -0.02787
Na2 -0.00028 0.00000 0.00568
Na3 -0.00029 0.00000 0.00655
Na4 -0.00036 0.00000 0.00654
Na5 -0.00059 0.00000 -0.02782
Na6 -0.00340 0.00000 -0.02956
Na7 -0.00051 0.00000 -0.02937
Na8 -0.00028 0.00000 0.00568
Na9 -0.00027 0.00000 0.00544
Na10 -0.00027 0.00000 0.00544
Cs1 -0.00047 0.00000 0.00634
Cs2 -0.00028 0.00000 0.00558

Na1 moved by 0.00221 0.00293 0.01454; energy -29667.252399
O1 0.00052 0.00430 0.02795
O2 0.00029 0.00004 -0.00643
O3 0.00033 -0.00003 -0.00593
O4 0.00230 0.00193 0.02708
O5 0.00027 0.00000 -0.00534
O6 0.00024 0.00000 -0.00476
Na1 -0.00735 -0.01148 -0.06993
Na2 -0.00013 0.00000 0.00263
Na3 -0.00167 -0.00060 0.01874
Na4 0.00014 0.00034 0.00395
Na5 0.00705 0.00592 -0.02297
Na6 -0.00150 -0.00073 0.01862
Na7 0.00014 0.00033 0.00377
Na8 -0.00014 0.00000 0.00280
Na9 -0.00013 0.00000 0.00268
Na10 -0.00013 0.00000 0.00268
Cs1 -0.00006 0.00000 0.00131
Cs2 -0.00016 0.00000 0.00317

Na1 moved by -0.00221 -0.00293 -0.01454; energy -29667.252398
O1 -0.00059 -0.00370 -0.02721
O2 -0.00029 -0.00003 0.00642
O3 -0.00033 0.00003 0.00576
O4 -0.00284 -0.00189 -0.02836
O5 -0.00029 0.00000 0.00585
O6 -0.00024 0.00000 0.00495
Na1 0.00800 0.01083 0.07000
Na2 0.00013 0.00000 -0.00267
Na3 0.00161 0.00056 -0.01840
Na4 -0.00012 -0.00031 -0.00396
Na5 -0.00707 -0.00591 0.02300
Na6 0.00156 0.00077 -0.01896
Na7 -0.00016 -0.00034 -0.00375
Na8 0.00014 0.00000 -0.00283
Na9 0.00013 0.00000 -0.00268
Na10 0.00013 0.00000 -0.00268
Cs1 0.00014 0.00000 -0.00296
Cs2 0.00007 0.00000 -0.00152

Na3 moved by 0.00226 0.00000 0.01483; energy -29667.252394
O1 0.00060 0.00000 0.02776
O2 0.00298 0.00000 0.02863
O3 0.00024 0.00000 -0.00499
O4 0.00031 0.00000 -0.00680
O5 0.00035 0.00000 -0.00630
O6 0.00024 0.00000 -0.00481
Na1 -0.00164 0.00000 0.01877
Na2 0.00014 0.00000 0.00401
Na3 -0.00824 0.00000 -0.07134
Na4 0.00720 0.00000 -0.02338
Na5 0.00012 0.00000 0.00405
Na6 -0.00014 0.00000 0.00273
Na7 -0.00013 0.00000 0.00256
Na8 -0.00156 0.00000 0.01910
Na9 -0.00013 0.00000 0.00273
Na10 -0.00013 0.00000 0.00255
Cs1 -0.00008 0.00000 0.00154
Cs2 -0.00016 0.00000 0.00320

Na3 moved by -0.00226 0.00000 -0.01483; energy -29667.252395
O1 -0.00053 0.00000 -0.02847
O2 -0.00240 0.00000 -0.02782
O3 -0.00024 0.00000 0.00481
O4 -0.00028 0.00000 0.00631
O5 -0.00037 0.00000 0.00680
O6 -0.00025 0.00000 0.00499
Na1 0.00170 0.00000 -0.01909
Na2 -0.00012 0.00000 -0.00405
Na3 0.00756 0.00000 0.07124
Na4 -0.00719 0.00000 0.02338
Na5 -0.00014 0.00000 -0.00401
Na6 0.00014 0.00000 -0.00273
Na7 0.00013 0.00000 -0.00255
Na8 0.00150 0.00000 -0.01878
Na9 0.00014 0.00000 -0.00273
Na10 0.00012 0.00000 -0.00256
Cs1 0.00016 0.00000 -0.00320
Cs2 0.00008 0.00000 -0.00154

Na6 moved by 0.00221 0.00293 0.01454; energy -29667.252405
O1 0.00034 -0.00003 -0.00614
O2 0.00026 0.00000 -0.00531
O3 0.00012 0.00482 0.03008
O4 0.00335 0.00192 0.02876
O5 0.00025 0.00000 -0.00508
O6 0.00023 0.00000 -0.00462
Na1 -0.00156 -0.00077 0.01898
Na2 -0.00013 0.00000 0.00266
Na3 -0.00013 0.00000 0.00268
Na4 -0.00012 0.00000 0.00250
Na5 0.00016 0.00034 0.00378
Na6 -0.01007 -0.01145 -0.06863
Na7 0.00703 0.00592 -0.02222
Na8 -0.00013 0.00000 0.00266
Na9 -0.00012 0.00000 0.00252
Na10 -0.00013 0.00000 0.00252
Cs1 0.00080 -0.00075 0.01189
Cs2 -0.00014 0.00000 0.00297

Na6 moved by -0.00221 -0.00293 -0.01454; energy -29667.252406
O1 -0.00034 0.00003 0.00613
O2 -0.00026 0.00000 0.00531
O3 -0.00002 -0.00550 -0.03100
O4 -0.00273 -0.00196 -0.02851
O5 -0.00027 0.00000 0.00559
O6 -0.00023 0.00000 0.00481
Na1 0.00150 0.00073 -0.01860
Na2 0.00013 0.00000 -0.00270
Na3 0.00013 0.00000 -0.00268
Na4 0.00012 0.00000 -0.00251
Na5 -0.00014 -0.00033 -0.00374
Na6 0.00947 0.01216 0.06847
Na7 -0.00702 -0.00592 0.02224
Na8 0.00013 0.00000 -0.00270
Na9 0.00013 0.00000 -0.00253
Na10 0.00012 0.00000 -0.00253
Cs1 -0.00079 0.00079 -0.01374
Cs2 0.00006 0.00000 -0.00132

Cs1 moved by 0.00226 0.00000 0.01483; energy -29667.252481
O1 0.00023 0.00000 -0.00469
O2 0.00023 0.00000 -0.00472
O3 -0.00089 0.00000 0.02911
O4 0.00052 0.00000 -0.00739
O5 0.00023 0.00000 -0.00448
O6 0.00035 0.00000 -0.00554
Na1 -0.00010 0.00000 0.00219
Na2 -0.00012 0.00000 0.00236
Na3 -0.00012 0.00000 0.00236
Na4 -0.00012 0.00000 0.00236
Na5 -0.00011 0.00000 0.00219
Na6 0.00085 0.00000 0.01314
Na7 -0.00145 0.00000 0.01302
Na8 -0.00012 0.00000 0.00236
Na9 -0.00011 0.00000 0.00218
Na10 -0.00010 0.00000 0.00218
Cs1 0.00059 0.00000 -0.06007
Cs2 0.00023 0.00000 0.01342

Cs1 moved by -0.00226 0.00000 -0.01483; energy -29667.252507
O1 -0.00024 0.00000 0.00471
O2 -0.00023 0.00000 0.00475
O3 0.00105 0.00000 -0.02907
O4 -0.00049 0.00000 0.00693
O5 -0.00025 0.00000 0.00502
O6 -0.00037 0.00000 0.00576
Na1 0.00010 0.00000 -0.00216
Na2 0.00012 0.00000 -0.00241
Na3 0.00012 0.00000 -0.00238
Na4 0.00012 0.00000 -0.00238
Na5 0.00011 0.00000 -0.00216
Na6 -0.00077 0.00000 -0.01299
Na7 0.00140 0.00000 -0.01289
Na8 0.00012 0.00000 -0.00241
Na9 0.00011 0.00000 -0.00220
Na10 0.00010 0.00000 -0.00220
Cs1 -0.00064 0.00000 0.05821
Cs2 -0.00036 0.00000 -0.01213
```

The force constants are Φ(iα, jβ) = −ΔF(jβ)/Δu(iα), with the forces at rest taken off. In the first cell the force on O1 changes by -0.11471 eV/Å along its shift, so its spring that way is 0.11471/0.015 = 7.647 eV/Å² from this one sense. The two senses are averaged, and symmetry supplies the other atoms.

An exact Φ is symmetric, and each row sums to zero over the atoms, since moving the whole crystal costs nothing. The raw one is asymmetric by 4.1e-05 eV/Å² in root mean square and 0.00041 at most, and its sums miss zero by up to 0.00042. Both faults were taken out. That repair, weighted by the masses and applied to a mode's eigenvector, measures the mode's noise, which is taken as no less than the root-mean-square asymmetry divided by the mode's mean mass, weighted by the squared displacements. For the lowest mode its size is 5.97e-06 eV/Å²/amu, which is worth 521.47 × √5.97e-06 = 1.3 cm⁻¹. A mode whose frequency is under its own noise can't be told from zero.

Each site's own block of Φ gives the springs that hold it when all other atoms stand still, and the frequencies at which it would rattle alone:

| Site | Atoms | Principal springs (eV/Å²) | Lone frequencies (cm⁻¹) |
| --- | --- | --- | --- |
| O1 | 2 | 4.61 4.61 7.77 | 280 280 363 |
| O3 | 2 | 2.80 2.80 6.02 | 218 218 320 |
| O4 | 2 | 4.82 4.82 7.75 | 286 286 363 |
| Na1 | 4 | 3.80 3.81 4.82 | 212 212 239 |
| Na3 | 2 | 3.82 3.82 4.82 | 213 213 239 |
| Na6 | 4 | 4.03 4.49 4.72 | 218 230 236 |
| Cs1 | 2 | 0.77 0.77 4.02 | 40 40 91 |

### The modes

Dividing Φ by the square roots of the two masses gives the dynamical matrix, whose eigenvalues are the squared frequencies. Three are the crystal's rigid translations, which leaves 51 optical modes. The matrix was first split by the point group's representations, so that each mode has a label however close two frequencies lie. By symmetry the optical modes are 6A1g + 3B1g + 9Eg, allowed in Raman spectra alone; 6A2u + 8Eu, allowed in infrared spectra alone; 2B2u, allowed in neither.

For the highest mode the eigenvalue is 0.7209 eV/Å²/amu, and 521.47 × √0.7209 = 442.8 cm⁻¹. These are transverse frequencies, without the field of a long polar wave. The number of atoms that take part is the inverse of the sum of the squares of their shares of the kinetic energy.

| Mode | cm⁻¹ | THz | Symmetry | Allowed in | Atoms taking part | Kinetic energy and motion |
| --- | --- | --- | --- | --- | --- | --- |
| 1 | 37.0 | 1.11 | Eu | infrared | 6.3 | Cs 53%, Na 35% |
| 2 | 39.3 | 1.18 | Eg | Raman | 4.3 | Cs 67%, Na 23% |
| 3 | 57.0 | 1.71 | Eg | Raman | 10.8 | Na 47%, Cs 33%, O 20% |
| 4 | 58.0 | 1.74 | A1g | Raman | 4.0 | Cs 70%, Na 19% |
| 5 | 81.2 | 2.44 | Eu | infrared | 10.4 | Na 73%, O 26% |
| 6 | 82.8 | 2.48 | A2u | infrared | 7.0 | Cs 48%, Na 36%, O 16% |
| 7 | 109.2 | 3.27 | Eg | Raman | 8.7 | Na 84%, O 16% |
| 8 | 128.7 | 3.86 | B1g | Raman | 8.2 | Na 100% |
| 9 | 129.3 | 3.88 | Eu | infrared | 7.1 | Na 95% |
| 10 | 136.3 | 4.08 | A1g | Raman | 12.3 | Na 54%, Cs 26%, O 20% |
| 11 | 159.0 | 4.77 | B2u | silent | 8.0 | Na 100% |
| 12 | 183.9 | 5.51 | A2u | infrared | 11.8 | Na 61%, O 33% |
| 13 | 194.1 | 5.82 | B1g | Raman | 6.0 | Na 100% |
| 14 | 223.7 | 6.71 | B2u | silent | 8.0 | Na 100% |
| 15 | 233.6 | 7.00 | Eu | infrared | 5.9 | O 57%, Na 43% |
| 16 | 233.9 | 7.01 | Eg | Raman | 5.9 | O 57%, Na 43% |
| 17 | 242.3 | 7.26 | B1g | Raman | 8.0 | Na 100% |
| 18 | 243.7 | 7.31 | A1g | Raman | 12.3 | Na 64%, O 33% |
| 19 | 250.2 | 7.50 | Eg | Raman | 5.9 | Na 98% |
| 20 | 255.9 | 7.67 | Eu | infrared | 5.1 | Na 92% |
| 21 | 259.5 | 7.78 | Eg | Raman | 7.5 | Na 78%, O 22% |
| 22 | 279.8 | 8.39 | Eu | infrared | 7.0 | Na 68%, O 31%; stretches Na–O |
| 23 | 279.9 | 8.39 | Eg | Raman | 7.0 | Na 68%, O 32%; stretches Na–O |
| 24 | 282.3 | 8.46 | A2u | infrared | 8.5 | O 52%, Na 48% |
| 25 | 305.3 | 9.15 | Eu | infrared | 3.6 | O 75%, Na 25%; stretches Na–O |
| 26 | 308.6 | 9.25 | Eg | Raman | 4.3 | O 73%, Na 27%; stretches Na–O |
| 27 | 315.9 | 9.47 | Eu | infrared | 4.1 | O 70%, Na 30%; stretches Na–O |
| 28 | 316.4 | 9.48 | Eg | Raman | 4.7 | O 69%, Na 31%; stretches Na–O |
| 29 | 323.0 | 9.68 | A2u | infrared | 12.2 | Na 60%, O 39%; stretches Na–O |
| 30 | 354.3 | 10.62 | A1g | Raman | 6.1 | O 94%; stretches Na–O |
| 31 | 383.8 | 11.51 | A2u | infrared | 6.3 | O 72%, Na 27%; stretches Na–O |
| 32 | 405.9 | 12.17 | A1g | Raman | 7.4 | O 70%, Na 30%; stretches Na–O |
| 33 | 431.1 | 12.93 | A2u | infrared | 6.4 | O 72%, Na 28%; stretches Na–O |
| 34 | 442.8 | 13.27 | A1g | Raman | 6.3 | O 73%, Na 27%; stretches Na–O |

The eigenvectors of the lowest and highest modes follow, weighted by mass and of unit length, with one partner of any degenerate set:

| Atom | 37 cm⁻¹ (Eu) | 39 cm⁻¹ (Eg) | 57 cm⁻¹ (Eg) | 431 cm⁻¹ (A2u) | 443 cm⁻¹ (A1g) |
| --- | --- | --- | --- | --- | --- |
| O1 | 0.033 0.183 0.002 | 0.046 -0.025 0.002 | 0.020 0.082 0.001 | -0.025 0.000 0.503 | -0.014 0.000 0.280 |
| O2 | 0.033 0.183 0.002 | -0.046 0.025 -0.002 | -0.020 -0.082 -0.001 | -0.025 0.000 0.503 | 0.014 0.000 -0.280 |
| O3 | 0.017 0.095 0.001 | 0.149 -0.080 0.007 | 0.054 0.224 0.003 | 0.010 0.000 -0.206 | -0.008 0.000 0.159 |
| O4 | 0.023 0.129 0.001 | 0.123 -0.066 0.006 | 0.047 0.192 0.002 | 0.012 0.000 -0.247 | -0.025 0.000 0.508 |
| O5 | 0.023 0.129 0.001 | -0.123 0.066 -0.006 | -0.047 -0.192 -0.002 | 0.012 0.000 -0.247 | 0.025 0.000 -0.508 |
| O6 | 0.017 0.095 0.001 | -0.149 0.080 -0.007 | -0.054 -0.224 -0.003 | 0.010 0.000 -0.206 | 0.008 0.000 -0.159 |
| Na1 | 0.035 0.205 0.002 | 0.118 -0.055 0.006 | 0.051 0.184 0.003 | 0.002 0.000 -0.049 | 0.010 0.000 -0.203 |
| Na2 | 0.035 0.205 0.002 | -0.118 0.055 -0.006 | -0.051 -0.184 -0.003 | 0.002 0.000 -0.049 | -0.010 0.000 0.203 |
| Na3 | 0.042 0.237 0.002 | -0.009 -0.005 0.000 | -0.004 0.017 0.000 | 0.014 0.000 -0.290 | 0.000 0.000 0.000 |
| Na4 | 0.042 0.237 0.002 | 0.009 0.005 0.000 | 0.004 -0.017 0.000 | 0.014 0.000 -0.290 | 0.000 0.000 0.000 |
| Na5 | 0.037 0.198 0.002 | 0.103 -0.063 0.005 | 0.045 0.210 0.002 | 0.002 0.000 -0.049 | 0.010 0.000 -0.203 |
| Na6 | 0.019 0.137 0.001 | 0.178 -0.096 0.009 | 0.058 0.299 0.003 | -0.008 0.000 0.163 | 0.008 0.000 -0.164 |
| Na7 | 0.024 0.104 0.001 | 0.180 -0.095 0.009 | 0.073 0.237 0.004 | -0.008 0.000 0.163 | 0.008 0.000 -0.164 |
| Na8 | 0.037 0.198 0.002 | -0.103 0.063 -0.005 | -0.045 -0.210 -0.002 | 0.002 0.000 -0.049 | -0.010 0.000 0.203 |
| Na9 | 0.024 0.104 0.001 | -0.180 0.095 -0.009 | -0.073 -0.237 -0.004 | -0.008 0.000 0.163 | -0.008 0.000 0.164 |
| Na10 | 0.019 0.137 0.001 | -0.178 0.096 -0.009 | -0.058 -0.299 -0.003 | -0.008 0.000 0.163 | -0.008 0.000 0.164 |
| Cs1 | -0.091 -0.508 -0.004 | 0.510 -0.273 0.025 | -0.095 -0.393 -0.005 | 0.000 0.000 0.009 | 0.000 0.000 -0.003 |
| Cs2 | -0.091 -0.508 -0.004 | -0.510 0.273 -0.025 | 0.095 0.393 0.005 | 0.000 0.000 0.009 | 0.000 0.000 0.003 |

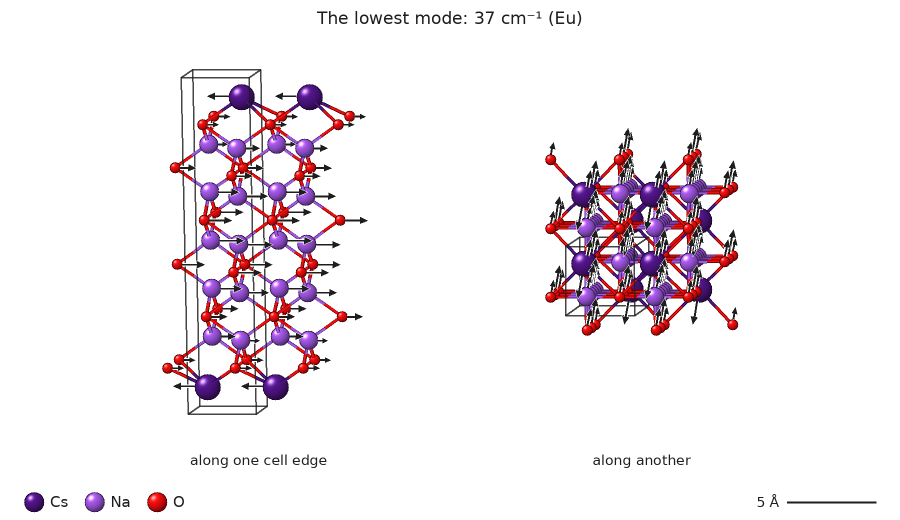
The lowest mode of polymorph S18 of CsNa5O3, at 37 cm⁻¹ (Eu). Its kinetic energy and motion: Cs 53%, Na 35%. One of its partners is drawn. The arrows give the atoms' displacements, much enlarged and seen along two edges of the cell. Those under 15% of the largest are left out.

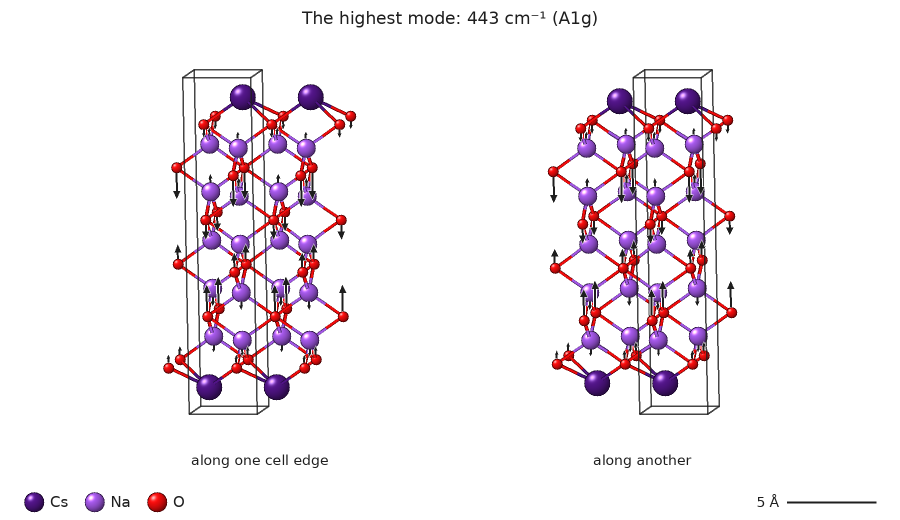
The highest mode of polymorph S18 of CsNa5O3, at 443 cm⁻¹ (A1g). Its kinetic energy and motion: O 73%, Na 27%; stretches Na–O. The arrows give the atoms' displacements, much enlarged and seen along two edges of the cell. Those under 15% of the largest are left out.

### Convergence and error bars

To test the settings, a mode was frozen in, by 0.03 Å for the atom that moves most, in both senses. The table has its normal coordinate Q in Å √amu, and the returned forces projected on it, in eV/(Å √amu). The frequency is 521.47 times the root of (F₋ − F₊)/2Q.

| Mode | k-mesh | Cutoff (eV) | Q | F₊ | F₋ | cm⁻¹ |
| --- | --- | --- | --- | --- | --- | --- |
| 37 cm⁻¹ (Eu) | 8×8×2 | 500 | 0.59712 | -0.003016 | 0.003016 | 37.06 |
| 37 cm⁻¹ (Eu) | 9×9×2 | 500 | 0.59712 | -0.003016 | 0.003016 | 37.06 |
| 37 cm⁻¹ (Eu) | 8×8×2 | 650 | 0.59712 | -0.003030 | 0.003031 | 37.15 |
| 443 cm⁻¹ (A1g) | 8×8×2 | 500 | 0.23574 | -0.169647 | 0.170036 | 442.62 |
| 443 cm⁻¹ (A1g) | 9×9×2 | 500 | 0.23574 | -0.169642 | 0.170035 | 442.62 |
| 443 cm⁻¹ (A1g) | 8×8×2 | 650 | 0.23574 | -0.169627 | 0.170112 | 442.66 |

So the mode at 37 cm⁻¹ (Eu) moves by 0.00 for the finer mesh, 0.09 for the higher cutoff, 0.05 for freezing the mode in place of single atoms and 0.02 for the noise in the force constants, which add in quadrature to ±0.2 cm⁻¹.

So the mode at 443 cm⁻¹ (A1g) moves by 0.00 for the finer mesh, 0.04 for the higher cutoff, 0.14 for freezing the mode in place of single atoms and 0.01 for the noise in the force constants, which add in quadrature to ±0.2 cm⁻¹.

The error bars are numerical, and rounded up. They leave out the functional's own error, which is usually the larger, and all effects of temperature.

### Against the learned potential

The search for structures calculated the same modes in its learned interatomic potential, which is neither PET-MAD nor PET-OMat, and returned the frequencies in the last column.

| Place | DFT (cm⁻¹) | Potential (cm⁻¹) |
| --- | --- | --- |
| 1 | 37 | 36 |
| 2 | 37 | 36 |
| 3 | 39 | 39 |
| 4 | 39 | 39 |
| 5 | 57 | 56 |
| 6 | 57 | 56 |
| 7 | 58 | 60 |
| 8 | 81 | 81 |
| 9 | 81 | 81 |
| 10 | 83 | 83 |
| 11 | 109 | 107 |
| 12 | 109 | 107 |
| 13 | 129 | 124 |
| 14 | 129 | 125 |
| 15 | 129 | 125 |
| 16 | 136 | 137 |
| 17 | 159 | 155 |
| 18 | 184 | 185 |
| 19 | 194 | 190 |
| 20 | 224 | 220 |
| 21 | 234 | 231 |
| 22 | 234 | 232 |
| 23 | 234 | 232 |
| 24 | 234 | 232 |
| 25 | 242 | 239 |
| 26 | 244 | 245 |
| 27 | 250 | 248 |
| 28 | 250 | 249 |
| 29 | 256 | 256 |
| 30 | 256 | 256 |
| 31 | 259 | 262 |
| 32 | 259 | 262 |
| 33 | 280 | 274 |
| 34 | 280 | 274 |
| 35 | 280 | 274 |
| 36 | 280 | 274 |
| 37 | 282 | 281 |
| 38 | 305 | 297 |
| 39 | 305 | 298 |
| 40 | 309 | 301 |
| 41 | 309 | 301 |
| 42 | 316 | 308 |
| 43 | 316 | 308 |
| 44 | 316 | 308 |
| 45 | 316 | 308 |
| 46 | 323 | 321 |
| 47 | 354 | 356 |
| 48 | 384 | 387 |
| 49 | 406 | 409 |
| 50 | 431 | 438 |
| 51 | 443 | 451 |

Paired in order of frequency, the learned potential's 51 optical modes differ from DFT's by 4 cm⁻¹ in root mean square, and by 9 at most. Above 100 cm⁻¹ the potential is 1.1% lower at the median. Its lowest is 36 cm⁻¹ and its highest 451. Each method is on its own relaxed cell.

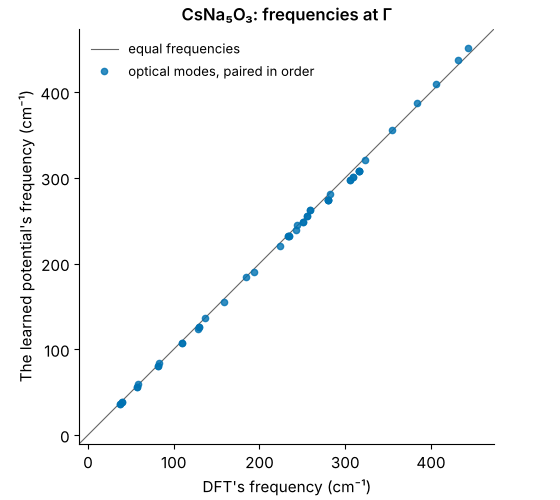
The optical frequencies at Γ of polymorph S18 of CsNa5O3, in the learned potential against DFT, paired in order of frequency and not by symmetry. An imaginary frequency is drawn as negative.


```
Our DFT code, r²SCAN+rVV10, a relaxation of the cell and the atoms: 18 atoms (P4/nmm at rest), 8×8×2 k-points, 500 eV, 6 s on one NVIDIA H100 GPU
Our DFT code, r²SCAN+rVV10, the forces and stress at rest: 18 atoms (P4/nmm at rest), 8×8×2 k-points, 500 eV, 3 s on one NVIDIA H100 GPU
Our DFT code, r²SCAN+rVV10, the forces of a displaced cell: 18 atoms (P4/nmm at rest), 8×8×2 k-points, 500 eV, 3 s (median of 14 runs) on one NVIDIA H100 GPU
Our DFT code, r²SCAN+rVV10, the forces of a frozen mode: 18 atoms (P4/nmm at rest), 8×8×2 k-points, 500 eV, 3 s (median of 4 runs) on one NVIDIA H100 GPU
Our DFT code, r²SCAN+rVV10, the forces of a frozen mode: 18 atoms (P4/nmm at rest), 9×9×2 k-points, 500 eV, 3 s (median of 4 runs) on one NVIDIA H100 GPU
Our DFT code, r²SCAN+rVV10, the forces of a frozen mode: 18 atoms (P4/nmm at rest), 8×8×2 k-points, 650 eV, 3 s (median of 4 runs) on one NVIDIA H100 GPU
```

### Limits

Only Γ was calculated, so these modes say nothing of distortions that enlarge the cell. They are harmonic, at 0 K.

## Permittivity and Born charges: polymorph S18 of CsNa5O3

### The electrons' response

A steady field polarises the electrons while the nuclei stay where they are. Density-functional perturbation theory gives that response, local fields included, here in r²SCAN in our DFT code, starting from a mesh of 5×5×1 k-points. The cell is the one that was relaxed for the vibrations, in r²SCAN+rVV10, and the axes are its Cartesian ones. The gap in this run is 2.49 eV.

It returned the following, as our script lays it out, with the sites numbered from 0 in the order O1, O2, O3, O4, O5, O6, Na1, Na2, Na3, Na4, Na5, Na6, Na7, Na8, Na9, Na10, Cs1, Cs2.

```
  ε∞ (high-frequency dielectric tensor):
        3.215972     0.000000     0.005530
        0.000000     3.216245    -0.000000
        0.005530    -0.000000     3.104436
  Born effective charges Z* (e; rows j = field, columns β = displacement):
    site 0:
         -1.792395     0.000000     0.008380
          0.000000    -1.791980     0.000000
          0.008380     0.000000    -1.961415
    site 1:
         -1.792395     0.000000     0.008380
          0.000000    -1.791980     0.000000
          0.008380     0.000000    -1.961415
    site 2:
         -2.360514     0.000000    -0.032236
         -0.000000    -2.362108     0.000000
         -0.032236     0.000000    -1.710374
    site 3:
         -1.789713     0.000000     0.009062
         -0.000000    -1.789265     0.000000
          0.009062     0.000000    -1.972473
    site 4:
         -1.789713     0.000000     0.009062
         -0.000000    -1.789265     0.000000
          0.009062     0.000000    -1.972473
    site 5:
         -2.360514     0.000000    -0.032236
         -0.000000    -2.362108     0.000000
         -0.032236     0.000000    -1.710374
    site 6:
          0.894470     0.000000    -0.004442
         -0.000000     0.899420    -0.000000
         -0.004442    -0.000000     0.984064
    site 7:
          0.894470     0.000000    -0.004442
         -0.000000     0.899420    -0.000000
         -0.004442    -0.000000     0.984064
    site 8:
          0.896006     0.000000    -0.004066
         -0.000000     0.895805    -0.000000
         -0.004066    -0.000000     0.978006
    site 9:
          0.896006     0.000000    -0.004066
         -0.000000     0.895805    -0.000000
         -0.004066    -0.000000     0.978006
    site 10:
          0.899627    -0.000000    -0.004187
         -0.000000     0.894251     0.000000
         -0.004187     0.000000     0.984077
    site 11:
          0.932325     0.000000    -0.000314
         -0.000000     0.858447    -0.000000
         -0.000314    -0.000000     0.938656
    site 12:
          0.858643     0.000000    -0.003958
         -0.000000     0.932309     0.000000
         -0.003958     0.000000     0.938476
    site 13:
          0.899627     0.000000    -0.004187
         -0.000000     0.894251    -0.000000
         -0.004187    -0.000000     0.984077
    site 14:
          0.858643     0.000000    -0.003958
         -0.000000     0.932309    -0.000000
         -0.003958    -0.000000     0.938476
    site 15:
          0.932325     0.000000    -0.000314
         -0.000000     0.858447    -0.000000
         -0.000314    -0.000000     0.938656
    site 16:
          1.461550    -0.000000     0.031761
         -0.000000     1.463121    -0.000000
          0.031761    -0.000000     0.820983
    site 17:
          1.461550    -0.000000     0.031761
         -0.000000     1.463121    -0.000000
          0.031761    -0.000000     0.820983
  Z* charge neutrality: 0.00675748 e pre-enforcement
  ε∞ is read to err by 0.012761, Z* by 0.003750 e
```

This build chooses its own k-points for the field. Its relative estimates, times the values, put the error of ε∞ at 0.0128 and that of the charges at 0.00375 e.

The principal values of the electronic permittivity ε∞ are 3.104, 3.216 and 3.216, with a mean of 3.179. Their square roots, 1.762, 1.793 and 1.793, are the refractive indices well below the gap and above the vibrations.

### Born charges

A Born charge Z*(αβ) is the dipole along α that appears for each Å that the atom moves along β, which is also the force along β in a field along α. The charges have to sum to zero over the cell. Our DFT code's raw ones missed that by 0.0068 e, which it took off itself. The printed tensors come to the following in e, for one atom of each site:

| Site | Atoms | Mean | Principal values of the symmetric part |
| --- | --- | --- | --- |
| O1 | 2 | -1.849 | -1.96 -1.79 -1.79 |
| O3 | 2 | -2.144 | -2.36 -2.36 -1.71 |
| O4 | 2 | -1.850 | -1.97 -1.79 -1.79 |
| Na1 | 4 | 0.926 | 0.89 0.90 0.98 |
| Na3 | 2 | 0.923 | 0.90 0.90 0.98 |
| Na6 | 4 | 0.910 | 0.86 0.93 0.94 |
| Cs1 | 2 | 1.249 | 0.82 1.46 1.46 |

The mean Born charges are -1.95 on O (nominally -2), +0.92 on Na (nominally +1) and +1.25 on Cs (nominally +1). A Born charge differs from the ion's own charge because electrons shift along the bonds as their lengths change. The nominal charges are only those assumed for the formula, and needn't be the ions' own.

### The lattice's part

In a slow field the ions move too, along the modes that were calculated for the vibrations at Γ. A mode with the mass-weighted eigenvector e has the dipole p(α) = Σ Z*(αβ) e(β)/√m, summed over the atoms, and adds 4π(e²/4πε₀) p(α) p(β)/(V ω²) to the permittivity, where e²/4πε₀ = 14.400 eV Å.

For the mode that adds most, at 37 cm⁻¹ (Eu), |p|² is 0.07571 e²/amu, summed over its partners, ω² is 0.00504 eV/Å²/amu and V is 287.23 Å³. So it adds 4π × 14.400 × 0.07571/(287.23 × 0.00504) = 9.468 to the trace, or 3.156 to the mean. All the real modes that carry a dipole follow.

| cm⁻¹ | Symmetry | Dipole p (e/√amu) | Δε xx | yy | zz | yz | xz | xy | Mean |
| --- | --- | --- | --- | --- | --- | --- | --- | --- | --- |
| 37.0 | Eu | -0.0342 -0.1915 -0.0017; 0.1913 -0.0342 0.0095 | 4.723 | 4.734 | 0.012 | 0.000 | 0.234 | 0.000 | 3.156 |
| 81.2 | Eu | 0.1272 0.2056 0.0063; 0.2053 -0.1273 0.0102 | 1.515 | 1.519 | 0.004 | 0.000 | 0.075 | 0.000 | 1.012 |
| 82.8 | A2u | -0.0054 0.0000 0.1086 | 0.001 | 0.000 | 0.295 | 0.000 | -0.015 | 0.000 | 0.099 |
| 129.3 | Eu | -0.1091 0.0257 -0.0054; 0.0257 0.1093 0.0013 | 0.129 | 0.129 | 0.000 | 0.000 | 0.006 | 0.000 | 0.086 |
| 183.9 | A2u | -0.0137 0.0000 0.2767 | 0.001 | 0.000 | 0.388 | 0.000 | -0.019 | 0.000 | 0.130 |
| 233.6 | Eu | -0.5444 0.1482 -0.0269; -0.1480 -0.5451 -0.0073 | 1.000 | 1.002 | 0.002 | 0.000 | 0.049 | 0.000 | 0.668 |
| 255.9 | Eu | 0.0991 0.0107 0.0049; 0.0106 -0.0993 0.0005 | 0.026 | 0.026 | 0.000 | 0.000 | 0.001 | 0.000 | 0.017 |
| 279.8 | Eu | -0.6327 -0.1887 -0.0313; 0.1885 -0.6335 0.0093 | 0.954 | 0.956 | 0.002 | 0.000 | 0.047 | 0.000 | 0.638 |
| 282.3 | A2u | 0.0339 0.0000 -0.6848 | 0.002 | 0.000 | 1.008 | 0.000 | -0.050 | 0.000 | 0.337 |
| 305.3 | Eu | 0.7447 0.3925 0.0368; -0.3920 0.7456 -0.0194 | 1.301 | 1.305 | 0.003 | 0.000 | 0.064 | 0.000 | 0.870 |
| 315.9 | Eu | -0.1797 0.5134 -0.0089; 0.5128 0.1799 0.0254 | 0.507 | 0.508 | 0.001 | 0.000 | 0.025 | 0.000 | 0.339 |
| 323.0 | A2u | 0.0494 0.0000 -0.9982 | 0.004 | 0.000 | 1.636 | 0.000 | -0.081 | 0.000 | 0.547 |
| 383.8 | A2u | 0.0209 0.0000 -0.4230 | 0.001 | 0.000 | 0.208 | 0.000 | -0.010 | 0.000 | 0.070 |
| 431.1 | A2u | 0.0052 0.0000 -0.1047 | 0.000 | 0.000 | 0.010 | 0.000 | -0.001 | 0.000 | 0.003 |

With ε∞, the static permittivity is:

```
13.379   0.000   0.332
 0.000  13.395   0.000
 0.332   0.000   6.674
```

Its principal values are 6.66, 13.40 and 13.40, with a mean of 11.15, of which the lattice gives 71%. It is the value at fixed cell shape, harmonic and at 0 K.

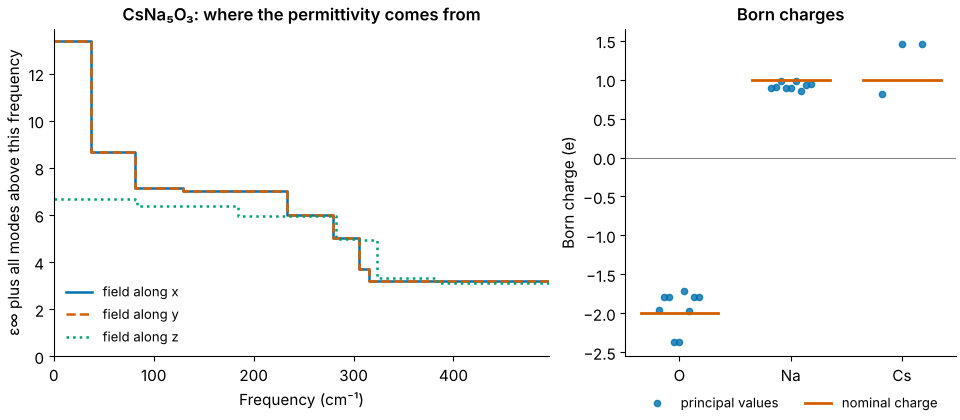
Left: the diagonal entries of the permittivity of polymorph S18 of CsNa5O3, as ε∞ plus what each real polar mode adds, summed from the highest mode down, so that they reach the static values at zero frequency. Right: the three principal values of the Born charge of each site, by element.

### Longitudinal modes

A long longitudinal wave of polarisation carries its own field, which stiffens it. For a wave along the unit vector q, the dynamical matrix gains 4π(e²/4πε₀) (q·p)(q·p)′/(V q·ε∞·q) between any two polar modes. The table has the polar modes' frequencies in cm⁻¹, in order, without that field and for waves along each axis. A row needn't be one mode throughout, since the field mixes them.

| No field | q along x | q along y | q along z |
| --- | --- | --- | --- |
| 37.0 | 37.0 | 37.0 | 37.0 |
| 37.0 | 45.3 | 45.3 | 37.0 |
| 81.2 | 81.2 | 81.2 | 81.2 |
| 81.2 | 82.8 | 82.8 | 81.2 |
| 82.8 | 89.9 | 89.9 | 84.6 |
| 129.3 | 129.3 | 129.3 | 129.3 |
| 129.3 | 130.6 | 130.6 | 129.3 |
| 183.9 | 183.9 | 183.9 | 188.5 |
| 233.6 | 233.6 | 233.6 | 233.6 |
| 233.6 | 243.2 | 243.2 | 233.6 |
| 255.9 | 255.9 | 255.9 | 255.9 |
| 255.9 | 256.2 | 256.2 | 255.9 |
| 279.8 | 279.8 | 279.8 | 279.8 |
| 279.8 | 282.3 | 282.3 | 279.8 |
| 282.3 | 288.1 | 288.1 | 293.3 |
| 305.3 | 305.3 | 305.3 | 305.3 |
| 305.3 | 313.0 | 313.0 | 305.4 |
| 315.9 | 315.9 | 315.9 | 315.9 |
| 315.9 | 323.0 | 323.0 | 316.0 |
| 323.0 | 383.8 | 383.8 | 371.9 |
| 383.8 | 428.1 | 428.1 | 428.3 |
| 431.1 | 431.2 | 431.1 | 451.5 |

The Lyddane–Sachs–Teller relation checks the bookkeeping: the product of the squared frequencies with the field, over that without it, has to equal ε(0)/ε∞ along q. Along x the product is 4.160, and 13.379/3.216 = 4.160. Along y the product is 4.165, and 13.395/3.216 = 4.165. Along z the product is 2.150, and 6.674/3.104 = 2.150.

Over all directions the highest polar vibration reaches 452 cm⁻¹, against 431 without the field.

### Error bars

The response was calculated again on the same structure in HSE06, from a mesh of 4×4×1, to see how much rests on the functional. That run printed:

```
  ε∞ (high-frequency dielectric tensor):
        3.012863     0.000000     0.004467
        0.000000     3.013084    -0.000000
        0.004467    -0.000000     2.922761
  Born effective charges Z* (e; rows j = field, columns β = displacement):
    site 0:
        -1.81893   -0.00000    0.00748
        -0.00000   -1.81856    0.00000
         0.00748    0.00000   -1.96988
    site 1:
        -1.81893   -0.00000    0.00748
        -0.00000   -1.81856    0.00000
         0.00748    0.00000   -1.96988
    site 2:
        -2.36751   -0.00000   -0.03413
         0.00000   -2.36920    0.00000
        -0.03413    0.00000   -1.67923
    site 3:
        -1.81516    0.00000    0.00790
         0.00000   -1.81477    0.00000
         0.00790    0.00000   -1.97442
    site 4:
        -1.81516    0.00000    0.00790
         0.00000   -1.81477    0.00000
         0.00790    0.00000   -1.97442
    site 5:
        -2.36751   -0.00000   -0.03413
         0.00000   -2.36920    0.00000
        -0.03413    0.00000   -1.67923
    site 6:
         0.90596   -0.00000   -0.00332
        -0.00000    0.91116   -0.00000
        -0.00332   -0.00000    0.97299
    site 7:
         0.90596   -0.00000   -0.00332
        -0.00000    0.91116   -0.00000
        -0.00332   -0.00000    0.97299
    site 8:
         0.90759   -0.00000   -0.00302
        -0.00000    0.90744   -0.00000
        -0.00302   -0.00000    0.96853
    site 9:
         0.90759   -0.00000   -0.00302
        -0.00000    0.90744   -0.00000
        -0.00302   -0.00000    0.96853
    site 10:
         0.91131   -0.00000   -0.00306
        -0.00000    0.90579    0.00000
        -0.00306    0.00000    0.97300
    site 11:
         0.94113   -0.00000    0.00090
        -0.00000    0.87431   -0.00000
         0.00090   -0.00000    0.92291
    site 12:
         0.87443   -0.00000   -0.00240
        -0.00000    0.94118    0.00000
        -0.00240    0.00000    0.92275
    site 13:
         0.91131   -0.00000   -0.00306
        -0.00000    0.90579   -0.00000
        -0.00306   -0.00000    0.97300
    site 14:
         0.87443   -0.00000   -0.00240
        -0.00000    0.94118   -0.00000
        -0.00240   -0.00000    0.92275
    site 15:
         0.94113   -0.00000    0.00090
        -0.00000    0.87431   -0.00000
         0.00090   -0.00000    0.92291
    site 16:
         1.46119    0.00000    0.02964
        -0.00000    1.46265   -0.00000
         0.02964   -0.00000    0.86336
    site 17:
         1.46119    0.00000    0.02964
        -0.00000    1.46265   -0.00000
         0.02964   -0.00000    0.86336
  Z* charge neutrality: 2.299e-1 e pre-enforcement
  solved inside a basis spanned on kpoints, on 8×8×2 k-points, taken by the longest dipole's decay: ε∞ is read to err by 2.7e-2, Z* by 1.1e-1 e
```

Its mean ε∞ is 2.9829, and its Born charges differ from the first run's by at most 0.043 e. Our DFT code puts this run's own error in ε∞ at 0.027.

The mean of ε∞ is 3.18 ± 0.02. Worked out again, it changes by 0.013 with ε∞ raised by the program's estimate of its error. With the field's response in HSE06 instead it is 2.98, which the error bar leaves out.

The mean static permittivity is 11.15 ± 0.06. Worked out again, it changes by 0.048 with every frequency raised by 0.28%, as the tests moved the first frozen mode, with its noise added in quadrature; by 0.025 with the Born charges raised by the program's estimate of their error; by 0.013 with ε∞ raised by the program's estimate of its error. In quadrature those give 0.056. With the field's response in HSE06 instead it is 10.99, which the error bar leaves out.

The error bars are numerical, and rounded up. They leave out the functional's own error, which is usually the larger, and all effects of temperature.


```
Our DFT code, r²SCAN, ε∞ and the Born charges: 18 atoms (P4/nmm at rest), 5×5×1 k-points, 500 eV, 3 s on one NVIDIA H100 GPU
Our DFT code, HSE06, ε∞ and the Born charges: 18 atoms (P4/nmm at rest), 4×4×1 k-points, 500 eV, 4.6 min on one NVIDIA H100 GPU
```

### Limits

The static value is harmonic, at 0 K and fixed cell shape, and leaves out any conduction by ions or electrons.

## Infrared spectrum and reflectivity: polymorph S18 of CsNa5O3

### The lines

A vibration absorbs infrared light if it moves charge. Its dipole p is the sum over the atoms of the Born charge times the mass-weighted eigenvector over the root of the mass. The modes are from r²SCAN+rVV10 and the Born charges from r²SCAN, both in our DFT code. A line's strength, averaged over directions, is 974.88 |p|² in km/mol of cells, with p in e/√amu. For the strongest, at 305 cm⁻¹ (Eu), that is 974.88 × 1.41991 = 1384.2 km/mol, or 692.1 for each of the cell's 2 formula units.

| cm⁻¹ | µm | Symmetry | Strength (km/mol per formula unit) | Share of all (%) | Share along x, y, z (%) | Kinetic energy and motion |
| --- | --- | --- | --- | --- | --- | --- |
| 37.0 | 270.2 | Eu (⊥ c) | 36.9 | 1.4 | 50 50 0 | Cs 53%, Na 35% |
| 81.2 | 123.1 | Eu (⊥ c) | 57.0 | 2.1 | 50 50 0 | Na 73%, O 26% |
| 82.8 | 120.8 | A2u (∥ c) | 5.76 | 0.2 | 0 0 100 | Cs 48%, Na 36%, O 16% |
| 129.3 | 77.3 | Eu (⊥ c) | 12.3 | 0.5 | 50 50 0 | Na 95% |
| 183.9 | 54.4 | A2u (∥ c) | 37.4 | 1.4 | 0 0 100 | Na 61%, O 33% |
| 233.6 | 42.8 | Eu (⊥ c) | 311 | 11.6 | 50 50 0 | O 57%, Na 43% |
| 255.9 | 39.1 | Eu (⊥ c) | 9.72 | 0.4 | 50 50 0 | Na 92% |
| 279.8 | 35.7 | Eu (⊥ c) | 426 | 15.9 | 50 50 0 | Na 68%, O 31%; stretches Na–O |
| 282.3 | 35.4 | A2u (∥ c) | 229 | 8.5 | 0 0 100 | O 52%, Na 48% |
| 305.3 | 32.8 | Eu (⊥ c) | 692 | 25.8 | 50 50 0 | O 75%, Na 25%; stretches Na–O |
| 315.9 | 31.7 | Eu (⊥ c) | 289 | 10.7 | 50 50 0 | O 70%, Na 30%; stretches Na–O |
| 323.0 | 31.0 | A2u (∥ c) | 487 | 18.1 | 0 0 100 | Na 60%, O 39%; stretches Na–O |
| 383.8 | 26.1 | A2u (∥ c) | 87.4 | 3.3 | 0 0 100 | O 72%, Na 27%; stretches Na–O |
| 431.1 | 23.2 | A2u (∥ c) | 5.36 | 0.2 | 0 0 100 | O 72%, Na 28%; stretches Na–O |

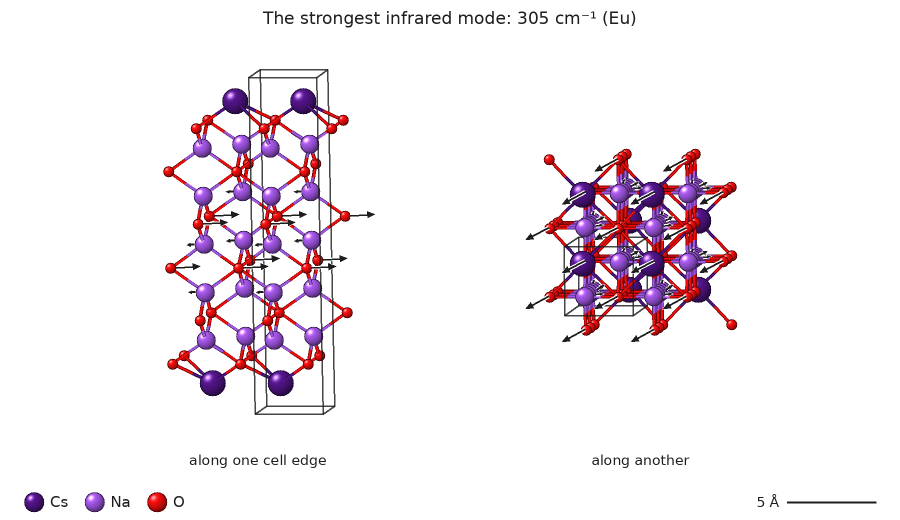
The strongest infrared mode of polymorph S18 of CsNa5O3, at 305 cm⁻¹ (Eu). Its kinetic energy and motion: O 75%, Na 25%; stretches Na–O. One of its partners is drawn. The arrows give the atoms' displacements, much enlarged and seen along two edges of the cell. Those under 15% of the largest are left out.

### The spectrum

A line's oscillator tensor is S(αβ) = 4π(e²/4πε₀) p(α) p(β)/V, with e²/4πε₀ = 14.400 eV Å and V = 287.23 Å³, times 521.47² to put it in cm⁻². With ε∞, from the permittivity's run, in the last row:

| cm⁻¹ | S xx | yy | zz | yz | xz | xy |
| --- | --- | --- | --- | --- | --- | --- |
| 37.0 | 6469 | 6485 | 16 | 0 | 320 | 0 |
| 81.2 | 9994 | 10018 | 24 | 0 | 494 | 0 |
| 82.8 | 5 | 0 | 2021 | 0 | -100 | 0 |
| 129.3 | 2153 | 2159 | 5 | 0 | 107 | 0 |
| 183.9 | 32 | 0 | 13120 | 0 | -649 | 0 |
| 233.6 | 54529 | 54662 | 133 | 0 | 2697 | 0 |
| 255.9 | 1704 | 1708 | 4 | 0 | 84 | 0 |
| 279.8 | 74665 | 74847 | 183 | 0 | 3693 | 0 |
| 282.3 | 197 | 0 | 80333 | 0 | -3973 | 0 |
| 305.3 | 121330 | 121626 | 297 | 0 | 6001 | 0 |
| 315.9 | 50583 | 50707 | 124 | 0 | 2502 | 0 |
| 323.0 | 418 | 0 | 170706 | 0 | -8443 | 0 |
| 383.8 | 75 | 0 | 30660 | 0 | -1516 | 0 |
| 431.1 | 5 | 0 | 1879 | 0 | -93 | 0 |
| ε∞ | 3.216 | 3.216 | 3.104 | 0.000 | 0.006 | 0.000 |

Each line is a damped oscillator, which adds S/(ω₀² − ω² − iγω) to ε∞. A harmonic calculation gives no γ, so for drawing and tabulating the curves it is set to 3 cm⁻¹ plus 2% of ω₀, which is a setting and not a result. The peaks' heights rest on that, and their areas don't. With the complex index N = √ε, the reflectivity at normal incidence is |(N − 1)/(N + 1)|² and the absorption coefficient is 4πω Im N, with ω in cm⁻¹. Where a line is strong enough for its longitudinal frequency to lie well above it compared with the damping, the real part of the permittivity along its polarisation is negative over much of the range between the two, so light of that polarisation is strongly reflected there (a reststrahlen band), with a peak reflectivity that depends on the assumed damping. The permittivity has off-diagonal entries, which mix the polarisations, so these curves from its diagonal are approximate.

| cm⁻¹ | ε xx (real, imaginary) | ε yy (real, imaginary) | ε zz (real, imaginary) | Reflectivity along x, y, z (%) | Mean absorption (cm⁻¹) |
| --- | --- | --- | --- | --- | --- |
| 5 | 13.47, 0.07 | 13.49, 0.07 | 6.68, 0.00 | 32.7 32.7 19.5 | 0.438 |
| 10 | 13.78, 0.17 | 13.79, 0.17 | 6.68, 0.01 | 33.1 33.1 19.5 | 1.92 |
| 15 | 14.36, 0.30 | 14.38, 0.30 | 6.70, 0.01 | 33.9 34.0 19.6 | 5.10 |
| 20 | 15.41, 0.55 | 15.43, 0.55 | 6.71, 0.01 | 35.3 35.3 19.6 | 11.8 |
| 25 | 17.40, 1.12 | 17.43, 1.12 | 6.74, 0.02 | 37.7 37.7 19.7 | 28.4 |
| 30 | 21.97, 3.17 | 22.01, 3.18 | 6.78, 0.03 | 42.3 42.4 19.8 | 85.4 |
| 35 | 33.66, 22.30 | 33.72, 22.35 | 6.84, 0.08 | 54.5 54.6 20.0 | 540 |
| 40 | -10.52, 12.93 | -10.57, 12.96 | 6.77, 0.06 | 66.9 66.9 19.8 | 1239 |
| 45 | 0.18, 2.50 | 0.17, 2.51 | 6.85, 0.04 | 20.4 20.6 20.0 | 409 |
| 50 | 4.15, 1.08 | 4.15, 1.09 | 6.93, 0.05 | 12.6 12.6 20.2 | 113 |
| 55 | 6.26, 0.71 | 6.26, 0.71 | 7.02, 0.06 | 18.6 18.6 20.4 | 67.4 |
| 60 | 7.80, 0.63 | 7.80, 0.63 | 7.14, 0.08 | 22.4 22.4 20.7 | 60.1 |
| 65 | 9.31, 0.75 | 9.31, 0.75 | 7.31, 0.12 | 25.7 25.7 21.2 | 73.0 |
| 70 | 11.32, 1.26 | 11.33, 1.26 | 7.60, 0.20 | 29.5 29.6 21.9 | 120 |
| 75 | 15.12, 3.40 | 15.14, 3.41 | 8.16, 0.47 | 35.7 35.7 23.2 | 299 |
| 80 | 17.51, 21.17 | 17.53, 21.21 | 9.34, 2.26 | 50.0 50.1 26.6 | 1620 |
| 85 | -4.90, 7.28 | -4.93, 7.29 | 4.13, 2.78 | 55.7 55.8 16.7 | 2096 |
| 90 | 0.58, 1.82 | 0.57, 1.83 | 5.28, 0.54 | 13.2 13.3 15.6 | 661 |
| 95 | 2.98, 0.83 | 2.97, 0.83 | 5.90, 0.23 | 8.0 8.0 17.4 | 209 |
| 100 | 4.28, 0.51 | 4.27, 0.51 | 6.22, 0.14 | 12.3 12.3 18.3 | 115 |
| 105 | 5.14, 0.37 | 5.13, 0.37 | 6.44, 0.11 | 15.1 15.1 18.9 | 82.0 |
| 110 | 5.79, 0.32 | 5.79, 0.32 | 6.61, 0.10 | 17.1 17.1 19.4 | 69.7 |
| 115 | 6.38, 0.32 | 6.37, 0.32 | 6.75, 0.09 | 18.8 18.8 19.7 | 70.2 |
| 120 | 7.00, 0.43 | 7.00, 0.43 | 6.89, 0.09 | 20.4 20.4 20.1 | 91.4 |
| 125 | 7.85, 1.05 | 7.85, 1.05 | 7.03, 0.10 | 22.7 22.7 20.4 | 206 |
| 130 | 6.09, 2.98 | 6.08, 2.98 | 7.16, 0.11 | 21.0 21.0 20.8 | 651 |
| 135 | 5.85, 0.74 | 5.85, 0.74 | 7.31, 0.12 | 17.5 17.5 21.2 | 185 |
| 140 | 6.55, 0.35 | 6.55, 0.35 | 7.47, 0.13 | 19.2 19.2 21.6 | 94.9 |
| 145 | 7.01, 0.26 | 7.01, 0.26 | 7.66, 0.15 | 20.4 20.4 22.0 | 75.7 |
| 150 | 7.37, 0.23 | 7.37, 0.23 | 7.88, 0.18 | 21.3 21.3 22.5 | 72.6 |
| 155 | 7.70, 0.22 | 7.70, 0.22 | 8.15, 0.22 | 22.1 22.1 23.2 | 76.5 |
| 160 | 8.01, 0.22 | 8.01, 0.22 | 8.49, 0.29 | 22.8 22.8 23.9 | 86.2 |
| 165 | 8.32, 0.23 | 8.32, 0.23 | 8.96, 0.42 | 23.6 23.6 25.0 | 104 |
| 170 | 8.65, 0.25 | 8.65, 0.25 | 9.67, 0.68 | 24.3 24.3 26.4 | 139 |
| 175 | 9.00, 0.28 | 8.99, 0.28 | 10.87, 1.43 | 25.0 25.0 28.8 | 226 |
| 180 | 9.38, 0.32 | 9.37, 0.31 | 12.76, 4.65 | 25.8 25.8 33.5 | 561 |
| 185 | 9.78, 0.38 | 9.79, 0.35 | 4.42, 9.75 | 26.6 26.6 36.1 | 1463 |
| 190 | 10.26, 0.42 | 10.28, 0.41 | 3.28, 2.60 | 27.5 27.5 14.6 | 638 |
| 195 | 10.83, 0.49 | 10.84, 0.49 | 5.00, 1.04 | 28.5 28.6 15.2 | 311 |
| 200 | 11.51, 0.60 | 11.52, 0.60 | 6.00, 0.61 | 29.7 29.7 17.8 | 254 |
| 205 | 12.35, 0.77 | 12.37, 0.77 | 6.68, 0.45 | 31.1 31.1 19.6 | 264 |
| 210 | 13.46, 1.05 | 13.47, 1.05 | 7.21, 0.39 | 32.8 32.8 21.0 | 315 |
| 215 | 14.99, 1.54 | 15.01, 1.55 | 7.68, 0.37 | 34.9 34.9 22.1 | 419 |
| 220 | 17.30, 2.60 | 17.32, 2.60 | 8.13, 0.37 | 37.8 37.9 23.1 | 635 |
| 225 | 21.11, 5.50 | 21.14, 5.51 | 8.58, 0.40 | 42.2 42.3 24.1 | 1185 |
| 230 | 25.39, 16.90 | 25.43, 16.94 | 9.06, 0.47 | 49.7 49.8 25.2 | 3158 |
| 235 | 0.66, 27.13 | 0.64, 27.20 | 9.52, 0.55 | 58.1 58.2 26.1 | 7256 |
| 240 | -1.87, 8.62 | -1.90, 8.64 | 10.10, 0.58 | 45.0 45.1 27.2 | 4747 |
| 245 | 3.19, 3.96 | 3.17, 3.96 | 10.81, 0.69 | 19.9 19.9 28.5 | 2107 |
| 250 | 6.74, 2.85 | 6.73, 2.85 | 11.66, 0.85 | 22.1 22.1 30.0 | 1257 |
| 255 | 9.28, 3.09 | 9.27, 3.10 | 12.73, 1.11 | 27.2 27.2 31.7 | 1238 |
| 260 | 11.42, 3.00 | 11.41, 3.00 | 14.14, 1.54 | 30.5 30.5 33.8 | 1181 |
| 265 | 14.75, 3.72 | 14.75, 3.72 | 16.14, 2.34 | 35.4 35.4 36.5 | 1390 |
| 270 | 19.31, 6.37 | 19.31, 6.38 | 19.16, 4.11 | 41.1 41.1 40.1 | 2148 |
| 275 | 24.80, 15.58 | 24.80, 15.60 | 23.85, 9.17 | 48.9 48.9 45.5 | 4515 |
| 280 | 9.10, 32.87 | 9.06, 32.88 | 23.62, 26.49 | 58.1 58.1 54.1 | 11155 |
| 285 | -1.83, 15.08 | -1.82, 15.06 | -4.02, 24.53 | 51.6 51.6 60.0 | 11499 |
| 290 | 5.62, 8.88 | 5.64, 8.88 | -2.19, 9.04 | 33.9 33.9 46.4 | 6709 |
| 295 | 13.63, 10.37 | 13.65, 10.38 | 3.20, 5.02 | 39.6 39.6 23.8 | 4717 |
| 300 | 22.00, 21.36 | 22.04, 21.40 | 7.55, 4.20 | 51.0 51.1 25.8 | 6162 |
| 305 | 6.12, 47.08 | 6.10, 47.19 | 11.79, 4.91 | 64.8 64.8 32.5 | 12523 |
| 310 | -15.42, 28.39 | -15.50, 28.45 | 17.03, 7.42 | 70.3 70.3 39.8 | 13839 |
| 315 | -14.80, 24.98 | -14.89, 25.00 | 24.33, 15.12 | 69.8 69.9 48.5 | 14303 |
| 320 | -21.56, 14.03 | -21.68, 13.97 | 25.75, 40.29 | 80.5 80.7 60.2 | 17500 |
| 325 | -16.94, 6.24 | -16.94, 6.13 | -19.03, 47.86 | 85.5 85.7 73.4 | 19470 |
| 330 | -12.95, 3.44 | -12.93, 3.41 | -24.56, 17.89 | 87.6 87.7 80.4 | 17275 |
| 335 | -10.23, 2.22 | -10.22, 2.20 | -17.34, 7.84 | 88.7 88.7 83.2 | 15010 |
| 340 | -8.31, 1.56 | -8.30, 1.56 | -12.38, 4.32 | 89.2 89.2 84.2 | 13327 |
| 345 | -6.87, 1.17 | -6.87, 1.17 | -9.12, 2.77 | 89.4 89.4 84.1 | 12016 |
| 350 | -5.76, 0.91 | -5.76, 0.91 | -6.82, 1.98 | 89.5 89.5 83.0 | 10927 |
| 355 | -4.87, 0.74 | -4.87, 0.73 | -5.07, 1.56 | 89.4 89.4 80.4 | 9968 |
| 360 | -4.14, 0.61 | -4.14, 0.61 | -3.63, 1.36 | 89.1 89.2 74.8 | 9073 |
| 365 | -3.53, 0.51 | -3.53, 0.51 | -2.33, 1.35 | 88.8 88.8 62.5 | 8182 |
| 370 | -3.01, 0.44 | -3.01, 0.43 | -1.03, 1.62 | 88.3 88.4 37.3 | 7272 |
| 375 | -2.56, 0.38 | -2.56, 0.38 | 0.39, 2.54 | 87.6 87.8 19.0 | 6682 |
| 380 | -2.17, 0.34 | -2.17, 0.33 | 1.12, 5.41 | 86.5 87.0 28.3 | 7064 |
| 385 | -1.83, 0.31 | -1.83, 0.29 | -3.56, 7.51 | 85.4 86.1 50.3 | 8311 |
| 390 | -1.54, 0.26 | -1.53, 0.26 | -5.29, 3.53 | 84.6 85.0 66.9 | 7998 |
| 395 | -1.26, 0.23 | -1.25, 0.23 | -4.16, 1.68 | 83.4 83.5 74.3 | 7167 |
| 400 | -1.02, 0.21 | -1.01, 0.21 | -3.18, 1.00 | 81.6 81.7 77.3 | 6414 |
| 405 | -0.79, 0.19 | -0.79, 0.19 | -2.46, 0.69 | 79.3 79.3 78.2 | 5725 |
| 410 | -0.59, 0.17 | -0.59, 0.17 | -1.91, 0.53 | 76.1 76.1 77.5 | 5060 |
| 415 | -0.41, 0.16 | -0.41, 0.16 | -1.46, 0.44 | 71.4 71.4 75.1 | 4379 |
| 420 | -0.24, 0.14 | -0.24, 0.14 | -1.07, 0.40 | 64.0 64.0 69.7 | 3644 |
| 425 | -0.09, 0.13 | -0.08, 0.13 | -0.75, 0.45 | 50.7 50.6 57.8 | 2837 |
| 430 | 0.06, 0.12 | 0.06, 0.12 | -0.61, 0.60 | 29.4 29.2 45.4 | 2248 |
| 435 | 0.19, 0.11 | 0.19, 0.11 | -0.63, 0.46 | 14.9 14.8 52.8 | 1986 |
| 440 | 0.31, 0.10 | 0.31, 0.10 | -0.43, 0.29 | 8.0 8.0 56.5 | 1615 |
| 445 | 0.43, 0.10 | 0.43, 0.10 | -0.22, 0.22 | 4.5 4.5 51.2 | 1235 |
| 450 | 0.53, 0.09 | 0.53, 0.09 | -0.03, 0.18 | 2.5 2.5 37.1 | 852 |
| 455 | 0.63, 0.08 | 0.63, 0.08 | 0.13, 0.15 | 1.4 1.4 19.4 | 563 |
| 460 | 0.72, 0.08 | 0.73, 0.08 | 0.27, 0.14 | 0.7 0.7 9.7 | 422 |
| 465 | 0.81, 0.07 | 0.81, 0.07 | 0.40, 0.12 | 0.3 0.3 5.1 | 345 |
| 470 | 0.89, 0.07 | 0.90, 0.07 | 0.52, 0.11 | 0.1 0.1 2.7 | 295 |
| 475 | 0.97, 0.07 | 0.97, 0.07 | 0.63, 0.10 | 0.0 0.0 1.4 | 259 |
| 480 | 1.05, 0.06 | 1.05, 0.06 | 0.73, 0.09 | 0.0 0.0 0.7 | 231 |
| 485 | 1.12, 0.06 | 1.12, 0.06 | 0.82, 0.09 | 0.1 0.1 0.3 | 209 |
| 490 | 1.18, 0.06 | 1.18, 0.06 | 0.91, 0.08 | 0.2 0.2 0.1 | 191 |
| 495 | 1.24, 0.05 | 1.24, 0.05 | 0.99, 0.07 | 0.3 0.3 0.0 | 176 |
| 500 | 1.30, 0.05 | 1.30, 0.05 | 1.06, 0.07 | 0.4 0.4 0.1 | 163 |
| 505 | 1.36, 0.05 | 1.36, 0.05 | 1.13, 0.06 | 0.6 0.6 0.1 | 151 |
| 510 | 1.41, 0.05 | 1.41, 0.05 | 1.20, 0.06 | 0.7 0.8 0.2 | 141 |
| 515 | 1.46, 0.04 | 1.46, 0.04 | 1.26, 0.06 | 0.9 0.9 0.3 | 132 |
| 520 | 1.51, 0.04 | 1.51, 0.04 | 1.32, 0.05 | 1.1 1.1 0.5 | 125 |

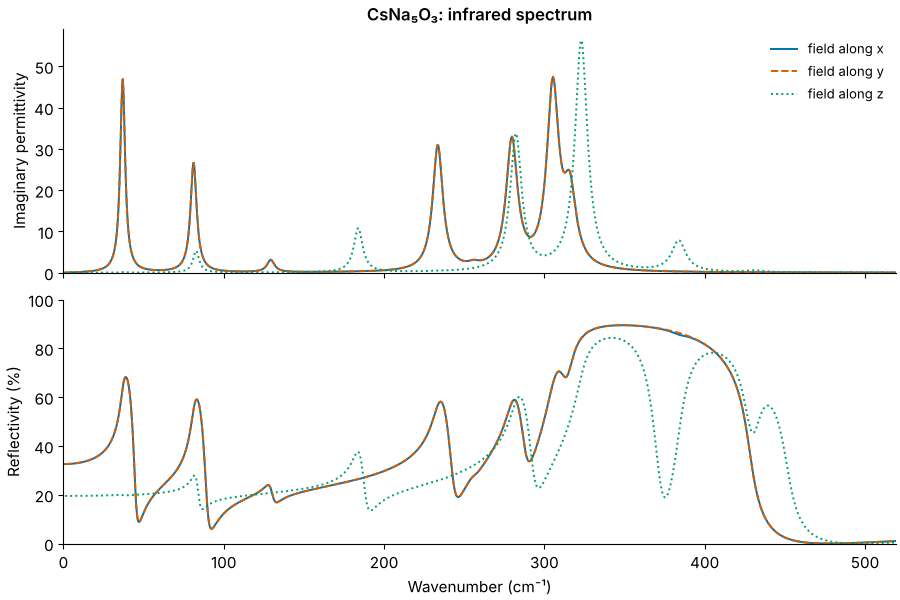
The imaginary permittivity (top) and the reflectivity at normal incidence (bottom) of polymorph S18 of CsNa5O3, for light polarised along each Cartesian axis. Each line has an assumed width of 3 cm⁻¹ plus 2% of its frequency.

Without damping, the widest bands of negative permittivity are 316–428 cm⁻¹ along x and y; 323–372 cm⁻¹ along z.

### Error bars

The whole strength is 2686 ± 9 km/mol per formula unit. Worked out again, it changes by 8.5 with the Born charges raised by the program's estimate of their error. With the field's response in HSE06 instead it is 2713 km/mol per formula unit, which the error bar leaves out.

The error bars are numerical, and rounded up. They leave out the functional's own error, which is usually the larger, and all effects of temperature.

### Limits

Widths are assumed. Overtones, combinations, free carriers and the shifts that a powder's grains cause are left out.

## Raman spectrum: polymorph S18 of CsNa5O3

### The Raman tensors

A vibration scatters light if it changes the polarisability. The modes are from r²SCAN+rVV10. Third-order perturbation theory in r²SCAN, in our DFT code, gives how a shift of each atom changes the cell's polarisability. It also gives an estimate of its own error.

It returned these slopes of the polarisability in Å², for a shift of each atom along each axis, and 0.00759 Å² as its estimate of any one's error. They were then made to sum to zero over the atoms, and averaged over the symmetry.

| Atom | Shift | xx | yy | zz | yz | xz | xy |
| --- | --- | --- | --- | --- | --- | --- | --- |
| O1 | x | 0.0056 | 0.0058 | 0.0193 | 0.0000 | 0.0018 | 0.0000 |
| O1 | y | 0.0000 | 0.0000 | 0.0000 | 0.0025 | 0.0000 | -0.0001 |
| O1 | z | -0.1187 | -0.1181 | -0.3851 | 0.0000 | 0.0133 | 0.0000 |
| O2 | x | -0.0056 | -0.0058 | -0.0193 | 0.0000 | -0.0018 | 0.0000 |
| O2 | y | 0.0000 | 0.0000 | 0.0000 | -0.0025 | 0.0000 | 0.0001 |
| O2 | z | 0.1187 | 0.1181 | 0.3851 | 0.0000 | -0.0133 | 0.0000 |
| O3 | x | 0.1824 | -0.1426 | -0.4452 | 0.0000 | -3.2783 | 0.0000 |
| O3 | y | 0.0000 | 0.0000 | 0.0000 | -3.2933 | 0.0000 | 0.1629 |
| O3 | z | 2.8979 | 2.8830 | 2.4144 | 0.0000 | -0.1397 | 0.0000 |
| O4 | x | 0.0245 | 0.0243 | 0.0632 | 0.0000 | -0.0032 | 0.0000 |
| O4 | y | 0.0000 | 0.0000 | 0.0000 | -0.0012 | 0.0000 | 0.0001 |
| O4 | z | -0.4935 | -0.4916 | -1.2804 | 0.0000 | 0.0390 | 0.0000 |
| O5 | x | -0.0245 | -0.0243 | -0.0632 | 0.0000 | 0.0032 | 0.0000 |
| O5 | y | 0.0000 | 0.0000 | 0.0000 | 0.0012 | 0.0000 | -0.0001 |
| O5 | z | 0.4935 | 0.4916 | 1.2804 | 0.0000 | -0.0390 | 0.0000 |
| O6 | x | -0.1824 | 0.1426 | 0.4452 | 0.0000 | 3.2783 | 0.0000 |
| O6 | y | 0.0000 | 0.0000 | 0.0000 | 3.2933 | 0.0000 | -0.1629 |
| O6 | z | -2.8979 | -2.8830 | -2.4144 | 0.0000 | 0.1397 | 0.0000 |
| Na1 | x | -0.1903 | 0.0505 | 0.1075 | 0.0000 | 1.2659 | 0.0000 |
| Na1 | y | 0.0000 | 0.0000 | 0.0000 | -1.2617 | 0.0000 | 0.0624 |
| Na1 | z | 1.2987 | -1.0206 | 0.3746 | 0.0000 | 0.1092 | 0.0000 |
| Na2 | x | 0.1903 | -0.0505 | -0.1075 | 0.0000 | -1.2659 | 0.0000 |
| Na2 | y | 0.0000 | 0.0000 | 0.0000 | 1.2617 | 0.0000 | -0.0624 |
| Na2 | z | -1.2987 | 1.0206 | -0.3746 | 0.0000 | -0.1092 | 0.0000 |
| Na3 | x | 0.1839 | -0.0580 | -0.1259 | 0.0000 | -1.2681 | 0.0000 |
| Na3 | y | 0.0000 | 0.0000 | 0.0000 | 1.2772 | 0.0000 | -0.0632 |
| Na3 | z | -1.1633 | 1.1724 | -0.0091 | 0.0000 | -0.1207 | 0.0000 |
| Na4 | x | -0.1839 | 0.0580 | 0.1259 | 0.0000 | 1.2681 | 0.0000 |
| Na4 | y | 0.0000 | 0.0000 | 0.0000 | -1.2772 | 0.0000 | 0.0632 |
| Na4 | z | 1.1633 | -1.1724 | 0.0091 | 0.0000 | 0.1207 | 0.0000 |
| Na5 | x | 0.1748 | -0.0647 | -0.1424 | 0.0000 | -1.2522 | 0.0000 |
| Na5 | y | 0.0000 | 0.0000 | 0.0000 | 1.2744 | 0.0000 | -0.0630 |
| Na5 | z | -1.0110 | 1.3072 | 0.3566 | 0.0000 | -0.1305 | 0.0000 |
| Na6 | x | 0.2204 | -0.0328 | -0.1621 | 0.0000 | -1.4153 | 0.0000 |
| Na6 | y | 0.0000 | 0.0000 | 0.0000 | 1.3743 | 0.0000 | -0.0680 |
| Na6 | z | -1.6014 | 0.6626 | 0.4224 | 0.0000 | -0.1713 | 0.0000 |
| Na7 | x | -0.1684 | 0.0798 | 0.1141 | 0.0000 | 1.3670 | 0.0000 |
| Na7 | y | 0.0000 | 0.0000 | 0.0000 | -1.4273 | 0.0000 | 0.0706 |
| Na7 | z | 0.6553 | -1.6134 | 0.4416 | 0.0000 | 0.0789 | 0.0000 |
| Na8 | x | -0.1748 | 0.0647 | 0.1424 | 0.0000 | 1.2522 | 0.0000 |
| Na8 | y | 0.0000 | 0.0000 | 0.0000 | -1.2744 | 0.0000 | 0.0630 |
| Na8 | z | 1.0110 | -1.3072 | -0.3566 | 0.0000 | 0.1305 | 0.0000 |
| Na9 | x | 0.1684 | -0.0798 | -0.1141 | 0.0000 | -1.3670 | 0.0000 |
| Na9 | y | 0.0000 | 0.0000 | 0.0000 | 1.4273 | 0.0000 | -0.0706 |
| Na9 | z | -0.6553 | 1.6134 | -0.4416 | 0.0000 | -0.0789 | 0.0000 |
| Na10 | x | -0.2204 | 0.0328 | 0.1621 | 0.0000 | 1.4153 | 0.0000 |
| Na10 | y | 0.0000 | 0.0000 | 0.0000 | -1.3743 | 0.0000 | 0.0680 |
| Na10 | z | 1.6014 | -0.6626 | -0.4224 | 0.0000 | 0.1713 | 0.0000 |
| Cs1 | x | -0.1424 | 0.1409 | 0.4822 | 0.0000 | 2.8562 | 0.0000 |
| Cs1 | y | 0.0000 | 0.0000 | 0.0000 | 2.8731 | 0.0000 | -0.1421 |
| Cs1 | z | -2.8662 | -2.8493 | -4.0026 | 0.0000 | 0.1991 | 0.0000 |
| Cs2 | x | 0.1424 | -0.1409 | -0.4822 | 0.0000 | -2.8562 | 0.0000 |
| Cs2 | y | 0.0000 | 0.0000 | 0.0000 | -2.8731 | 0.0000 | 0.1421 |
| Cs2 | z | 2.8662 | 2.8493 | 4.0026 | 0.0000 | -0.1991 | 0.0000 |

Summing over the atoms with a mode's eigenvector, over the roots of the masses, gives its Raman tensor, in Å²/√amu. A degenerate mode has one for each partner.

| cm⁻¹ | Symmetry | xx | yy | zz | yz | xz | xy |
| --- | --- | --- | --- | --- | --- | --- | --- |
| 39.3 | Eg | -0.002 | 0.000 | 0.002 | -0.011 | 0.020 | 0.001 |
| 39.3 | Eg | -0.001 | 0.000 | 0.001 | 0.020 | 0.011 | -0.001 |
| 57.0 | Eg | 0.012 | 0.000 | -0.012 | -0.511 | -0.124 | 0.025 |
| 57.0 | Eg | 0.050 | 0.000 | -0.050 | 0.124 | -0.509 | -0.006 |
| 58.0 | A1g | -0.114 | -0.114 | -0.168 | 0.000 | 0.003 | 0.000 |
| 109.2 | Eg | 0.026 | 0.000 | -0.026 | 0.186 | -0.266 | -0.009 |
| 109.2 | Eg | 0.018 | 0.000 | -0.018 | -0.267 | -0.186 | 0.013 |
| 128.7 | B1g | -0.056 | 0.057 | 0.000 | 0.000 | -0.003 | 0.000 |
| 136.3 | A1g | -0.203 | -0.203 | -0.369 | 0.000 | 0.008 | 0.000 |
| 194.1 | B1g | -0.189 | 0.189 | 0.000 | 0.000 | -0.009 | 0.000 |
| 233.9 | Eg | 0.049 | 0.000 | -0.049 | 0.052 | -0.497 | -0.003 |
| 233.9 | Eg | 0.005 | 0.000 | -0.005 | -0.499 | -0.052 | 0.025 |
| 242.3 | B1g | -0.735 | 0.737 | -0.002 | 0.000 | -0.036 | 0.000 |
| 243.7 | A1g | 0.404 | 0.404 | 0.544 | 0.000 | -0.007 | 0.000 |
| 250.2 | Eg | 0.076 | 0.000 | -0.076 | 0.070 | -0.767 | -0.003 |
| 250.2 | Eg | -0.007 | 0.000 | 0.007 | 0.770 | 0.070 | -0.038 |
| 259.5 | Eg | 0.006 | 0.000 | -0.006 | 0.152 | -0.063 | -0.008 |
| 259.5 | Eg | 0.015 | 0.000 | -0.015 | -0.063 | -0.152 | 0.003 |
| 279.9 | Eg | -0.010 | 0.000 | 0.010 | 0.970 | 0.103 | -0.048 |
| 279.9 | Eg | 0.096 | 0.000 | -0.096 | 0.104 | -0.967 | -0.005 |
| 308.6 | Eg | 0.004 | 0.000 | -0.004 | 0.010 | -0.038 | 0.000 |
| 308.6 | Eg | -0.001 | 0.000 | 0.001 | 0.038 | 0.010 | -0.002 |
| 316.4 | Eg | -0.017 | 0.000 | 0.017 | 0.009 | 0.174 | 0.000 |
| 316.4 | Eg | -0.001 | 0.000 | 0.001 | -0.175 | 0.009 | 0.009 |
| 354.3 | A1g | -0.834 | -0.834 | -0.764 | 0.000 | -0.004 | 0.000 |
| 405.9 | A1g | 0.555 | 0.556 | 0.355 | 0.000 | 0.010 | 0.000 |
| 442.8 | A1g | 0.129 | 0.130 | -0.306 | 0.000 | 0.022 | 0.000 |

### The lines of a powder

A powder sees only a tensor's mean a and its anisotropy γ, summed in squares over any partners. The activity, here for each primitive cell, is 45a² + 7γ², and the depolarisation ratio is 3γ²/(45a² + 4γ²), which is 0.75 unless the mode keeps the whole symmetry. For the strongest line, at 57 cm⁻¹ (Eg), a² = 0.0000 and γ² = 1.6608 Å⁴/amu, so 45a² + 7γ² = 11.63. A line's area is the activity times (ν₀ − ν)⁴ (n + 1)/ν, where ν₀ is the laser's 18,797 cm⁻¹ and n is the mode's occupation, here 3.180 at 300 K. As the share of the light that is sent straight back, this line's is 214 × 10⁻⁹ per cm and steradian.

| cm⁻¹ | Symmetry | a² | γ² | Activity (Å⁴/amu) | Depolarisation | Area (strongest = 100) | Kinetic energy and motion |
| --- | --- | --- | --- | --- | --- | --- | --- |
| 39.3 | Eg | 0 | 0.0031 | 0.0218 | 0.75 | 0.4 | Cs 67%, Na 23% |
| 57.0 | Eg | 0 | 1.66 | 11.6 | 0.75 | 100.0 | Na 47%, Cs 33%, O 20% |
| 58.0 | A1g | 0.0175 | 0.0029 | 0.808 | 0.01 | 6.7 | Cs 70%, Na 19% |
| 109.2 | Eg | 0 | 0.637 | 4.46 | 0.75 | 11.6 | Na 84%, O 16% |
| 128.7 | B1g | 0 | 0.0096 | 0.0672 | 0.75 | 0.1 | Na 100% |
| 136.3 | A1g | 0.0667 | 0.0276 | 3.19 | 0.03 | 5.6 | Na 54%, Cs 26%, O 20% |
| 194.1 | B1g | 0 | 0.107 | 0.751 | 0.75 | 0.7 | Na 100% |
| 233.9 | Eg | 0 | 1.51 | 10.6 | 0.75 | 7.6 | O 57%, Na 43% |
| 242.3 | B1g | 0 | 1.63 | 11.4 | 0.75 | 7.7 | Na 100% |
| 243.7 | A1g | 0.203 | 0.0198 | 9.27 | 0.01 | 6.2 | Na 64%, O 33% |
| 250.2 | Eg | 0 | 3.60 | 25.2 | 0.75 | 16.2 | Na 98% |
| 259.5 | Eg | 0 | 0.163 | 1.14 | 0.75 | 0.7 | Na 78%, O 22% |
| 279.9 | Eg | 0 | 5.72 | 40.1 | 0.75 | 21.7 | Na 68%, O 32%; stretches Na–O |
| 308.6 | Eg | 0 | 0.0093 | 0.0653 | 0.75 | 0.0 | O 73%, Na 27%; stretches Na–O |
| 316.4 | Eg | 0 | 0.185 | 1.29 | 0.75 | 0.6 | O 69%, Na 31%; stretches Na–O |
| 354.3 | A1g | 0.657 | 0.0050 | 29.6 | 0.00 | 11.3 | O 94%; stretches Na–O |
| 405.9 | A1g | 0.239 | 0.0403 | 11.0 | 0.01 | 3.4 | O 70%, Na 30%; stretches Na–O |
| 442.8 | A1g | 0.0003 | 0.191 | 1.35 | 0.74 | 0.4 | O 73%, Na 27%; stretches Na–O |

The Raman tensors are static ones, which hold for a laser well below the crystal's electronic transitions. On its k-mesh, r²SCAN+rVV10 gives 2.43 eV for both the gap and the smallest direct gap. The r²SCAN run for the field gives a gap of 2.49 eV on its own mesh. HSE06 gives 3.33 eV, on the mesh of its run in a field. The laser's 2.33 eV is 0.10 eV below the smallest calculated gap, where the approach to resonance can already strengthen some lines more than others.

These gaps are only a guide to where absorption starts, since semilocal functionals tend to make gaps too small, a k-mesh can miss the band edges, and excitons are left out. The modes' frequencies and symmetries don't depend on the laser, but the strengths are those of scattering far from resonance, and a spectrum measured with this laser may have different ones.

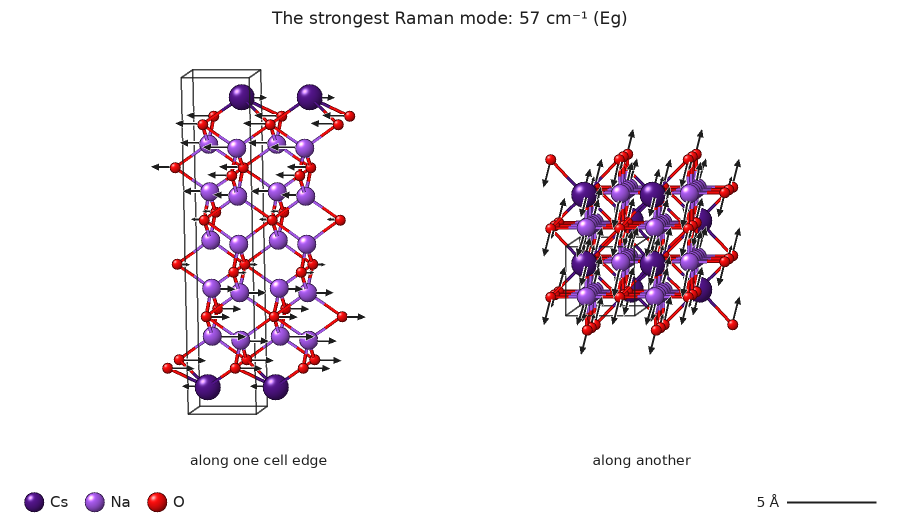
The strongest Raman mode of polymorph S18 of CsNa5O3, at 57 cm⁻¹ (Eg). Its kinetic energy and motion: Na 47%, Cs 33%, O 20%. One of its partners is drawn. The arrows give the atoms' displacements, much enlarged and seen along two edges of the cell. Those under 15% of the largest are left out.

With each line a Lorentzian of 6 cm⁻¹, an assumed width, the spectrum's peaks are as follows, in % of the tallest.

| cm⁻¹ | Height |
| --- | --- |
| 57 | 100.0 |
| 109 | 11.4 |
| 136 | 5.6 |
| 194 | 0.9 |
| 234 | 9.2 |
| 243 | 15.6 |
| 250 | 17.8 |
| 280 | 20.7 |
| 316 | 0.8 |
| 354 | 10.7 |
| 406 | 3.3 |
| 443 | 0.4 |

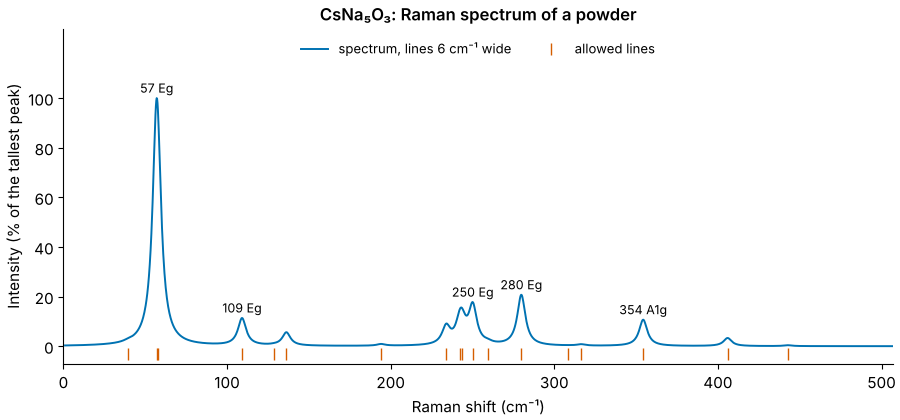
The Stokes Raman spectrum of a powder of polymorph S18 of CsNa5O3, for a laser at 532 nm and 300 K, with resonance left out, with an assumed width of 6 cm⁻¹. The ticks mark every real line that symmetry allows.

### Error bars

The program's estimate of 0.00759 Å² is 0% of the largest slope, 4 Å². An area goes as a slope's square, so the strongest lines' areas are within about 1%, and weak lines' less well.

The error bars are numerical, and rounded up. They leave out the functional's own error, which is usually the larger, and all effects of temperature.


```
Our DFT code, r²SCAN, the Raman tensors by third-order perturbation theory: 18 atoms (P4/nmm at rest), 6×6×2 k-points, 500 eV, 7 s on one NVIDIA H100 GPU
```

### Limits

The polarisability is the static one. Widths are assumed, and overtones and longitudinal lines are left out.

## The vibrations under pressure: polymorph S18 of CsNa5O3

The modes are from r²SCAN+rVV10, in our DFT code.

Pressure shortens bonds and usually raises their frequencies, and a mode that falls instead may point to a coming distortion. The elastic constants and the atoms' shifts under strain, from strained cells, gave the cell and the atoms for a small pressure of each sign. Each of those cells then had its force constants calculated as the relaxed one had, by displacements of 0.015 Å in r²SCAN+rVV10, in our DFT code.

### The squeezed cell

Its vectors, as rows in Å, are:

```
 3.8641   0.0000   0.1911
 0.0000   3.8688   0.0000
-0.9366   0.0000  18.9369
```

It returned this stress in GPa, positive in tension:

```
-0.4473   0.0000  -0.0002
 0.0000  -0.4473   0.0000
-0.0002   0.0000  -0.4433
```

So its pressure is +0.4474 GPa from the relaxed cell's -0.0015, at a volume -1.20% from it. The largest force left on an atom is 4.2 meV/Å. Its displaced cells returned these forces in eV/Å, with the shifts in Å:

```
at rest
O1 0.00000 0.00000 0.00000
O2 0.00000 0.00000 0.00000
O3 0.00001 0.00000 -0.00016
O4 0.00001 0.00000 -0.00018
O5 -0.00001 0.00000 0.00018
O6 -0.00001 0.00000 0.00016
Na1 0.00000 0.00000 0.00001
Na2 0.00000 0.00000 -0.00001
Na3 0.00000 0.00000 0.00000
Na4 0.00000 0.00000 0.00000
Na5 0.00000 0.00000 0.00001
Na6 0.00000 0.00000 -0.00009
Na7 0.00000 0.00000 -0.00009
Na8 0.00000 0.00000 -0.00001
Na9 0.00000 0.00000 0.00009
Na10 0.00000 0.00000 0.00009
Cs1 -0.00021 0.00000 0.00420
Cs2 0.00021 0.00000 -0.00420

O1 moved by 0.00227 0.00000 0.01483
O1 -0.00846 0.00000 -0.11691
O2 0.00045 0.00000 0.00837
O3 -0.00049 0.00000 0.01008
O4 0.00042 0.00000 0.00819
O5 -0.00058 0.00000 0.01193
O6 -0.00051 0.00000 0.01019
Na1 0.00057 0.00000 0.02832
Na2 0.00030 0.00000 -0.00667
Na3 0.00050 0.00000 0.02896
Na4 0.00319 0.00000 0.02913
Na5 0.00260 0.00000 0.02839
Na6 0.00036 0.00000 -0.00644
Na7 0.00029 0.00000 -0.00644
Na8 0.00037 0.00000 -0.00666
Na9 0.00027 0.00000 -0.00542
Na10 0.00027 0.00000 -0.00542
Cs1 0.00003 0.00000 -0.00059
Cs2 0.00045 0.00000 -0.00902

O1 moved by -0.00227 0.00000 -0.01483
O1 0.00847 0.00000 0.11692
O2 -0.00042 0.00000 -0.00839
O3 0.00051 0.00000 -0.01040
O4 -0.00042 0.00000 -0.00853
O5 0.00056 0.00000 -0.01156
O6 0.00049 0.00000 -0.00988
Na1 -0.00050 0.00000 -0.02895
Na2 -0.00030 0.00000 0.00662
Na3 -0.00057 0.00000 -0.02830
Na4 -0.00260 0.00000 -0.02837
Na5 -0.00319 0.00000 -0.02912
Na6 -0.00035 0.00000 0.00628
Na7 -0.00028 0.00000 0.00628
Na8 -0.00036 0.00000 0.00662
Na9 -0.00028 0.00000 0.00559
Na10 -0.00028 0.00000 0.00559
Cs1 -0.00045 0.00000 0.00898
Cs2 -0.00003 0.00000 0.00063

O3 moved by 0.00227 0.00000 0.01483
O1 -0.00050 0.00000 0.01024
O2 -0.00050 0.00000 0.01004
O3 -0.00451 0.00000 -0.09098
O4 0.00064 0.00000 0.00580
O5 -0.00051 0.00000 0.01031
O6 -0.00040 0.00000 0.00871
Na1 0.00034 0.00000 -0.00605
Na2 0.00025 0.00000 -0.00506
Na3 0.00024 0.00000 -0.00499
Na4 0.00025 0.00000 -0.00499
Na5 0.00026 0.00000 -0.00605
Na6 -0.00001 0.00000 0.03185
Na7 0.00425 0.00000 0.03210
Na8 0.00025 0.00000 -0.00506
Na9 0.00024 0.00000 -0.00483
Na10 0.00024 0.00000 -0.00483
Cs1 -0.00115 0.00000 0.03375
Cs2 0.00059 0.00000 -0.00998

O3 moved by -0.00227 0.00000 -0.01483
O1 0.00049 0.00000 -0.01025
O2 0.00050 0.00000 -0.01004
O3 0.00407 0.00000 0.08972
O4 -0.00059 0.00000 -0.00624
O5 0.00049 0.00000 -0.00994
O6 0.00038 0.00000 -0.00841
Na1 -0.00034 0.00000 0.00606
Na2 -0.00025 0.00000 0.00503
Na3 -0.00025 0.00000 0.00499
Na4 -0.00025 0.00000 0.00500
Na5 -0.00026 0.00000 0.00606
Na6 -0.00006 0.00000 -0.03144
Na7 -0.00359 0.00000 -0.03157
Na8 -0.00025 0.00000 0.00503
Na9 -0.00025 0.00000 0.00502
Na10 -0.00025 0.00000 0.00502
Cs1 0.00057 0.00000 -0.02563
Cs2 -0.00018 0.00000 0.00158

O4 moved by 0.00227 0.00000 0.01483
O1 0.00043 0.00000 0.00834
O2 -0.00057 0.00000 0.01175
O3 0.00061 0.00000 0.00589
O4 -0.00906 0.00000 -0.11679
O5 -0.00059 0.00000 0.01181
O6 -0.00051 0.00000 0.01027
Na1 0.00311 0.00000 0.02918
Na2 0.00029 0.00000 -0.00581
Na3 0.00030 0.00000 -0.00666
Na4 0.00037 0.00000 -0.00665
Na5 0.00048 0.00000 0.02901
Na6 0.00300 0.00000 0.02925
Na7 0.00055 0.00000 0.02917
Na8 0.00029 0.00000 -0.00581
Na9 0.00027 0.00000 -0.00545
Na10 0.00027 0.00000 -0.00545
Cs1 0.00030 0.00000 -0.00303
Cs2 0.00045 0.00000 -0.00903

O4 moved by -0.00227 0.00000 -0.01483
O1 -0.00041 0.00000 -0.00838
O2 0.00057 0.00000 -0.01174
O3 -0.00062 0.00000 -0.00615
O4 0.00912 0.00000 0.11639
O5 0.00056 0.00000 -0.01143
O6 0.00049 0.00000 -0.00997
Na1 -0.00253 0.00000 -0.02839
Na2 -0.00028 0.00000 0.00578
Na3 -0.00030 0.00000 0.00664
Na4 -0.00036 0.00000 0.00664
Na5 -0.00056 0.00000 -0.02833
Na6 -0.00362 0.00000 -0.03018
Na7 -0.00046 0.00000 -0.02998
Na8 -0.00029 0.00000 0.00577
Na9 -0.00028 0.00000 0.00563
Na10 -0.00028 0.00000 0.00563
Cs1 -0.00072 0.00000 0.01144
Cs2 -0.00003 0.00000 0.00064

Na1 moved by 0.00223 0.00294 0.01454
O1 0.00048 0.00454 0.02845
O2 0.00029 0.00004 -0.00652
O3 0.00034 -0.00003 -0.00608
O4 0.00249 0.00192 0.02764
O5 0.00027 0.00000 -0.00549
O6 0.00024 0.00000 -0.00480
Na1 -0.00756 -0.01179 -0.07122
Na2 -0.00013 0.00000 0.00267
Na3 -0.00169 -0.00061 0.01895
Na4 0.00014 0.00034 0.00401
Na5 0.00714 0.00601 -0.02311
Na6 -0.00152 -0.00074 0.01873
Na7 0.00015 0.00034 0.00372
Na8 -0.00014 0.00000 0.00284
Na9 -0.00014 0.00000 0.00282
Na10 -0.00014 0.00000 0.00282
Cs1 -0.00031 0.00000 0.00638
Cs2 0.00009 0.00000 -0.00181

Na1 moved by -0.00223 -0.00294 -0.01454
O1 -0.00056 -0.00391 -0.02771
O2 -0.00029 -0.00004 0.00651
O3 -0.00033 0.00004 0.00579
O4 -0.00304 -0.00188 -0.02881
O5 -0.00029 0.00000 0.00587
O6 -0.00025 0.00000 0.00509
Na1 0.00824 0.01110 0.07130
Na2 0.00013 0.00000 -0.00270
Na3 0.00163 0.00057 -0.01861
Na4 -0.00012 -0.00032 -0.00401
Na5 -0.00716 -0.00599 0.02315
Na6 0.00158 0.00079 -0.01927
Na7 -0.00016 -0.00035 -0.00390
Na8 0.00014 0.00000 -0.00287
Na9 0.00013 0.00000 -0.00263
Na10 0.00013 0.00000 -0.00263
Cs1 -0.00011 0.00000 0.00202
Cs2 0.00033 0.00000 -0.00659

Na3 moved by 0.00227 0.00000 0.01483
O1 0.00057 0.00000 0.02827
O2 0.00320 0.00000 0.02916
O3 0.00026 0.00000 -0.00514
O4 0.00031 0.00000 -0.00683
O5 0.00035 0.00000 -0.00646
O6 0.00024 0.00000 -0.00485
Na1 -0.00166 0.00000 0.01898
Na2 0.00015 0.00000 0.00407
Na3 -0.00849 0.00000 -0.07267
Na4 0.00730 0.00000 -0.02353
Na5 0.00013 0.00000 0.00411
Na6 -0.00013 0.00000 0.00268
Na7 -0.00012 0.00000 0.00251
Na8 -0.00158 0.00000 0.01932
Na9 -0.00014 0.00000 0.00287
Na10 -0.00013 0.00000 0.00269
Cs1 -0.00033 0.00000 0.00661
Cs2 0.00009 0.00000 -0.00179

Na3 moved by -0.00227 0.00000 -0.01483
O1 -0.00050 0.00000 -0.02899
O2 -0.00259 0.00000 -0.02834
O3 -0.00024 0.00000 0.00484
O4 -0.00029 0.00000 0.00647
O5 -0.00037 0.00000 0.00682
O6 -0.00026 0.00000 0.00515
Na1 0.00172 0.00000 -0.01931
Na2 -0.00013 0.00000 -0.00410
Na3 0.00778 0.00000 0.07257
Na4 -0.00728 0.00000 0.02354
Na5 -0.00015 0.00000 -0.00407
Na6 0.00014 0.00000 -0.00287
Na7 0.00013 0.00000 -0.00269
Na8 0.00152 0.00000 -0.01899
Na9 0.00013 0.00000 -0.00269
Na10 0.00012 0.00000 -0.00251
Cs1 -0.00009 0.00000 0.00179
Cs2 0.00033 0.00000 -0.00661

Na6 moved by 0.00223 0.00294 0.01454
O1 0.00035 -0.00003 -0.00624
O2 0.00027 0.00000 -0.00540
O3 0.00008 0.00504 0.03051
O4 0.00357 0.00191 0.02934
O5 0.00026 0.00000 -0.00524
O6 0.00023 0.00000 -0.00468
Na1 -0.00158 -0.00078 0.01919
Na2 -0.00013 0.00000 0.00271
Na3 -0.00014 0.00000 0.00272
Na4 -0.00012 0.00000 0.00255
Na5 0.00016 0.00035 0.00383
Na6 -0.01035 -0.01170 -0.07003
Na7 0.00713 0.00600 -0.02249
Na8 -0.00013 0.00000 0.00271
Na9 -0.00013 0.00000 0.00267
Na10 -0.00013 0.00000 0.00267
Cs1 0.00057 -0.00077 0.01720
Cs2 0.00010 0.00000 -0.00202

Na6 moved by -0.00223 -0.00294 -0.01454
O1 -0.00035 0.00003 0.00623
O2 -0.00027 0.00000 0.00540
O3 0.00003 -0.00573 -0.03155
O4 -0.00293 -0.00195 -0.02894
O5 -0.00028 0.00000 0.00562
O6 -0.00025 0.00000 0.00498
Na1 0.00152 0.00074 -0.01881
Na2 0.00014 0.00000 -0.00274
Na3 0.00013 0.00000 -0.00272
Na4 0.00013 0.00000 -0.00255
Na5 -0.00014 -0.00033 -0.00380
Na6 0.00974 0.01244 0.06966
Na7 -0.00710 -0.00600 0.02232
Na8 0.00013 0.00000 -0.00274
Na9 0.00012 0.00000 -0.00248
Na10 0.00012 0.00000 -0.00248
Cs1 -0.00106 0.00081 -0.00902
Cs2 0.00031 0.00000 -0.00638

Cs1 moved by 0.00227 0.00000 0.01483
O1 0.00024 0.00000 -0.00478
O2 0.00024 0.00000 -0.00481
O3 -0.00077 0.00000 0.02965
O4 0.00052 0.00000 -0.00740
O5 0.00023 0.00000 -0.00464
O6 0.00037 0.00000 -0.00561
Na1 -0.00010 0.00000 0.00224
Na2 -0.00012 0.00000 0.00241
Na3 -0.00012 0.00000 0.00241
Na4 -0.00012 0.00000 0.00241
Na5 -0.00011 0.00000 0.00224
Na6 0.00088 0.00000 0.01335
Na7 -0.00148 0.00000 0.01323
Na8 -0.00012 0.00000 0.00241
Na9 -0.00011 0.00000 0.00230
Na10 -0.00011 0.00000 0.00230
Cs1 0.00009 0.00000 -0.05818
Cs2 0.00060 0.00000 0.01045

Cs1 moved by -0.00227 0.00000 -0.01483
O1 -0.00024 0.00000 0.00480
O2 -0.00024 0.00000 0.00484
O3 0.00095 0.00000 -0.02973
O4 -0.00050 0.00000 0.00708
O5 -0.00025 0.00000 0.00503
O6 -0.00041 0.00000 0.00595
Na1 0.00010 0.00000 -0.00222
Na2 0.00012 0.00000 -0.00246
Na3 0.00012 0.00000 -0.00242
Na4 0.00012 0.00000 -0.00242
Na5 0.00011 0.00000 -0.00222
Na6 -0.00079 0.00000 -0.01338
Na7 0.00144 0.00000 -0.01328
Na8 0.00012 0.00000 -0.00246
Na9 0.00010 0.00000 -0.00213
Na10 0.00010 0.00000 -0.00213
Cs1 -0.00063 0.00000 0.06641
Cs2 -0.00025 0.00000 -0.01926
```

### The stretched cell

Its vectors, as rows in Å, are:

```
 3.8830   0.0000   0.1921
 0.0000   3.8877   0.0000
-0.9501   0.0000  19.2088
```

It returned this stress in GPa, positive in tension:

```
 0.4170   0.0000  -0.0002
 0.0000   0.4170   0.0000
-0.0002   0.0000   0.4208
```

So its pressure is -0.4168 GPa from the relaxed cell's -0.0015, at a volume +1.20% from it. The largest force left on an atom is 3.7 meV/Å. Its displaced cells returned these forces in eV/Å, with the shifts in Å:

```
at rest
O1 0.00000 0.00000 0.00000
O2 0.00000 0.00000 0.00000
O3 0.00001 0.00000 -0.00023
O4 0.00001 0.00000 -0.00017
O5 -0.00001 0.00000 0.00017
O6 -0.00001 0.00000 0.00023
Na1 0.00000 0.00000 0.00003
Na2 0.00000 0.00000 -0.00003
Na3 0.00000 0.00000 0.00000
Na4 0.00000 0.00000 0.00000
Na5 0.00000 0.00000 0.00003
Na6 0.00000 0.00000 -0.00006
Na7 0.00000 0.00000 -0.00006
Na8 0.00000 0.00000 -0.00003
Na9 0.00000 0.00000 0.00006
Na10 0.00000 0.00000 0.00006
Cs1 -0.00018 0.00000 0.00365
Cs2 0.00018 0.00000 -0.00365

O1 moved by 0.00224 0.00000 0.01483
O1 -0.00778 0.00000 -0.11273
O2 0.00044 0.00000 0.00815
O3 -0.00047 0.00000 0.00965
O4 0.00042 0.00000 0.00797
O5 -0.00056 0.00000 0.01157
O6 -0.00048 0.00000 0.00989
Na1 0.00063 0.00000 0.02733
Na2 0.00029 0.00000 -0.00650
Na3 0.00057 0.00000 0.02793
Na4 0.00277 0.00000 0.02807
Na5 0.00222 0.00000 0.02737
Na6 0.00034 0.00000 -0.00622
Na7 0.00028 0.00000 -0.00622
Na8 0.00035 0.00000 -0.00650
Na9 0.00026 0.00000 -0.00526
Na10 0.00026 0.00000 -0.00526
Cs1 0.00005 0.00000 -0.00097
Cs2 0.00041 0.00000 -0.00828

O1 moved by -0.00224 0.00000 -0.01483
O1 0.00778 0.00000 0.11273
O2 -0.00042 0.00000 -0.00819
O3 0.00048 0.00000 -0.01010
O4 -0.00042 0.00000 -0.00829
O5 0.00054 0.00000 -0.01122
O6 0.00047 0.00000 -0.00945
Na1 -0.00057 0.00000 -0.02791
Na2 -0.00029 0.00000 0.00643
Na3 -0.00063 0.00000 -0.02729
Na4 -0.00222 0.00000 -0.02734
Na5 -0.00277 0.00000 -0.02805
Na6 -0.00034 0.00000 0.00611
Na7 -0.00027 0.00000 0.00611
Na8 -0.00035 0.00000 0.00643
Na9 -0.00027 0.00000 0.00538
Na10 -0.00027 0.00000 0.00538
Cs1 -0.00041 0.00000 0.00825
Cs2 -0.00005 0.00000 0.00100

O3 moved by 0.00224 0.00000 0.01483
O1 -0.00048 0.00000 0.00988
O2 -0.00048 0.00000 0.00966
O3 -0.00390 0.00000 -0.08802
O4 0.00064 0.00000 0.00563
O5 -0.00049 0.00000 0.00989
O6 -0.00039 0.00000 0.00847
Na1 0.00033 0.00000 -0.00584
Na2 0.00024 0.00000 -0.00488
Na3 0.00024 0.00000 -0.00481
Na4 0.00024 0.00000 -0.00481
Na5 0.00026 0.00000 -0.00584
Na6 0.00009 0.00000 0.03087
Na7 0.00383 0.00000 0.03109
Na8 0.00024 0.00000 -0.00488
Na9 0.00023 0.00000 -0.00463
Na10 0.00023 0.00000 -0.00463
Cs1 -0.00133 0.00000 0.03199
Cs2 0.00051 0.00000 -0.00915

O3 moved by -0.00224 0.00000 -0.01483
O1 0.00048 0.00000 -0.00987
O2 0.00048 0.00000 -0.00968
O3 0.00349 0.00000 0.08670
O4 -0.00059 0.00000 -0.00603
O5 0.00047 0.00000 -0.00956
O6 0.00038 0.00000 -0.00803
Na1 -0.00033 0.00000 0.00588
Na2 -0.00024 0.00000 0.00483
Na3 -0.00023 0.00000 0.00481
Na4 -0.00024 0.00000 0.00481
Na5 -0.00026 0.00000 0.00588
Na6 -0.00015 0.00000 -0.03041
Na7 -0.00321 0.00000 -0.03053
Na8 -0.00024 0.00000 0.00483
Na9 -0.00024 0.00000 0.00476
Na10 -0.00023 0.00000 0.00476
Cs1 0.00082 0.00000 -0.02500
Cs2 -0.00015 0.00000 0.00187

O4 moved by 0.00224 0.00000 0.01483
O1 0.00043 0.00000 0.00812
O2 -0.00055 0.00000 0.01139
O3 0.00061 0.00000 0.00564
O4 -0.00836 0.00000 -0.11258
O5 -0.00057 0.00000 0.01142
O6 -0.00049 0.00000 0.00995
Na1 0.00270 0.00000 0.02814
Na2 0.00028 0.00000 -0.00564
Na3 0.00029 0.00000 -0.00647
Na4 0.00035 0.00000 -0.00647
Na5 0.00056 0.00000 0.02800
Na6 0.00260 0.00000 0.02826
Na7 0.00061 0.00000 0.02819
Na8 0.00028 0.00000 -0.00564
Na9 0.00026 0.00000 -0.00528
Na10 0.00026 0.00000 -0.00528
Cs1 0.00031 0.00000 -0.00344
Cs2 0.00041 0.00000 -0.00830

O4 moved by -0.00224 0.00000 -0.01483
O1 -0.00041 0.00000 -0.00814
O2 0.00055 0.00000 -0.01140
O3 -0.00062 0.00000 -0.00603
O4 0.00841 0.00000 0.11218
O5 0.00055 0.00000 -0.01108
O6 0.00047 0.00000 -0.00950
Na1 -0.00216 0.00000 -0.02735
Na2 -0.00027 0.00000 0.00558
Na3 -0.00029 0.00000 0.00646
Na4 -0.00035 0.00000 0.00645
Na5 -0.00062 0.00000 -0.02731
Na6 -0.00318 0.00000 -0.02910
Na7 -0.00053 0.00000 -0.02893
Na8 -0.00028 0.00000 0.00559
Na9 -0.00027 0.00000 0.00540
Na10 -0.00027 0.00000 0.00540
Cs1 -0.00068 0.00000 0.01074
Cs2 -0.00005 0.00000 0.00102

Na1 moved by 0.00220 0.00292 0.01455
O1 0.00056 0.00407 0.02746
O2 0.00028 0.00004 -0.00635
O3 0.00033 -0.00002 -0.00597
O4 0.00213 0.00193 0.02666
O5 0.00026 0.00000 -0.00533
O6 0.00023 -0.00001 -0.00454
Na1 -0.00715 -0.01119 -0.06865
Na2 -0.00013 0.00000 0.00258
Na3 -0.00164 -0.00059 0.01853
Na4 0.00013 0.00033 0.00390
Na5 0.00696 0.00584 -0.02280
Na6 -0.00148 -0.00071 0.01835
Na7 0.00014 0.00032 0.00365
Na8 -0.00014 0.00000 0.00274
Na9 -0.00014 0.00000 0.00270
Na10 -0.00013 0.00000 0.00269
Cs1 -0.00028 0.00000 0.00573
Cs2 0.00007 0.00000 -0.00135

Na1 moved by -0.00220 -0.00292 -0.01455
O1 -0.00062 -0.00350 -0.02672
O2 -0.00029 -0.00003 0.00633
O3 -0.00032 0.00004 0.00553
O4 -0.00264 -0.00190 -0.02777
O5 -0.00028 0.00000 0.00568
O6 -0.00024 -0.00001 0.00499
Na1 0.00777 0.01055 0.06876
Na2 0.00013 0.00000 -0.00264
Na3 0.00159 0.00055 -0.01820
Na4 -0.00012 -0.00031 -0.00390
Na5 -0.00698 -0.00583 0.02286
Na6 0.00154 0.00076 -0.01882
Na7 -0.00015 -0.00034 -0.00377
Na8 0.00014 0.00000 -0.00280
Na9 0.00012 0.00000 -0.00257
Na10 0.00013 0.00000 -0.00257
Cs1 -0.00008 0.00000 0.00155
Cs2 0.00029 0.00000 -0.00594

Na3 moved by 0.00224 0.00000 0.01483
O1 0.00064 0.00000 0.02726
O2 0.00278 0.00000 0.02810
O3 0.00024 0.00000 -0.00503
O4 0.00030 0.00000 -0.00663
O5 0.00034 0.00000 -0.00630
O6 0.00023 0.00000 -0.00459
Na1 -0.00162 0.00000 0.01857
Na2 0.00014 0.00000 0.00395
Na3 -0.00800 0.00000 -0.07004
Na4 0.00711 0.00000 -0.02322
Na5 0.00012 0.00000 0.00401
Na6 -0.00013 0.00000 0.00262
Na7 -0.00012 0.00000 0.00245
Na8 -0.00154 0.00000 0.01887
Na9 -0.00014 0.00000 0.00275
Na10 -0.00013 0.00000 0.00257
Cs1 -0.00030 0.00000 0.00597
Cs2 0.00007 0.00000 -0.00132

Na3 moved by -0.00224 0.00000 -0.01483
O1 -0.00057 0.00000 -0.02795
O2 -0.00222 0.00000 -0.02731
O3 -0.00023 0.00000 0.00459
O4 -0.00028 0.00000 0.00630
O5 -0.00036 0.00000 0.00663
O6 -0.00024 0.00000 0.00503
Na1 0.00167 0.00000 -0.01887
Na2 -0.00011 0.00000 -0.00401
Na3 0.00735 0.00000 0.06994
Na4 -0.00710 0.00000 0.02322
Na5 -0.00014 0.00000 -0.00395
Na6 0.00014 0.00000 -0.00275
Na7 0.00013 0.00000 -0.00258
Na8 0.00148 0.00000 -0.01858
Na9 0.00013 0.00000 -0.00262
Na10 0.00012 0.00000 -0.00245
Cs1 -0.00007 0.00000 0.00132
Cs2 0.00030 0.00000 -0.00597

Na6 moved by 0.00220 0.00292 0.01455
O1 0.00034 -0.00003 -0.00604
O2 0.00026 0.00000 -0.00522
O3 0.00017 0.00462 0.02948
O4 0.00313 0.00193 0.02834
O5 0.00025 0.00000 -0.00507
O6 0.00022 -0.00001 -0.00438
Na1 -0.00154 -0.00076 0.01879
Na2 -0.00013 0.00000 0.00260
Na3 -0.00013 0.00000 0.00263
Na4 -0.00012 0.00000 0.00246
Na5 0.00016 0.00033 0.00374
Na6 -0.00980 -0.01119 -0.06744
Na7 0.00695 0.00583 -0.02211
Na8 -0.00013 0.00000 0.00260
Na9 -0.00013 0.00000 0.00254
Na10 -0.00013 0.00000 0.00254
Cs1 0.00055 -0.00073 0.01608
Cs2 0.00008 0.00000 -0.00153

Na6 moved by -0.00220 -0.00292 -0.01455
O1 -0.00033 0.00003 0.00605
O2 -0.00026 0.00000 0.00521
O3 -0.00007 -0.00526 -0.03064
O4 -0.00254 -0.00197 -0.02792
O5 -0.00027 0.00000 0.00541
O6 -0.00023 -0.00001 0.00483
Na1 0.00148 0.00071 -0.01838
Na2 0.00013 0.00000 -0.00266
Na3 0.00013 0.00000 -0.00263
Na4 0.00012 0.00000 -0.00247
Na5 -0.00014 -0.00032 -0.00368
Na6 0.00923 0.01188 0.06712
Na7 -0.00692 -0.00584 0.02201
Na8 0.00013 0.00000 -0.00266
Na9 0.00012 0.00000 -0.00241
Na10 0.00012 0.00000 -0.00241
Cs1 -0.00098 0.00077 -0.00899
Cs2 0.00028 0.00000 -0.00576

Cs1 moved by 0.00224 0.00000 0.01483
O1 0.00023 0.00000 -0.00459
O2 0.00023 0.00000 -0.00464
O3 -0.00100 0.00000 0.02839
O4 0.00051 0.00000 -0.00724
O5 0.00022 0.00000 -0.00448
O6 0.00032 0.00000 -0.00527
Na1 -0.00010 0.00000 0.00215
Na2 -0.00011 0.00000 0.00231
Na3 -0.00011 0.00000 0.00232
Na4 -0.00012 0.00000 0.00232
Na5 -0.00011 0.00000 0.00215
Na6 0.00082 0.00000 0.01279
Na7 -0.00141 0.00000 0.01267
Na8 -0.00012 0.00000 0.00231
Na9 -0.00011 0.00000 0.00221
Na10 -0.00011 0.00000 0.00221
Cs1 0.00059 0.00000 -0.05278
Cs2 0.00036 0.00000 0.00716

Cs1 moved by -0.00224 0.00000 -0.01483
O1 -0.00023 0.00000 0.00463
O2 -0.00023 0.00000 0.00465
O3 0.00116 0.00000 -0.02860
O4 -0.00048 0.00000 0.00694
O5 -0.00024 0.00000 0.00485
O6 -0.00034 0.00000 0.00575
Na1 0.00010 0.00000 -0.00210
Na2 0.00012 0.00000 -0.00238
Na3 0.00012 0.00000 -0.00233
Na4 0.00011 0.00000 -0.00233
Na5 0.00011 0.00000 -0.00210
Na6 -0.00074 0.00000 -0.01278
Na7 0.00138 0.00000 -0.01268
Na8 0.00012 0.00000 -0.00238
Na9 0.00010 0.00000 -0.00210
Na10 0.00010 0.00000 -0.00210
Cs1 -0.00109 0.00000 0.05983
Cs2 -0.00004 0.00000 -0.01476
```

### The modes' shifts

Each relaxed mode's eigenvector was applied to the two cells' dynamical matrices, which gives its frequency in each to first order and keeps the modes paired. The bulk modulus from the two cells is 0.8642/0.02400 = 36.0 GPa. For the highest mode the slope is (446.77 − 438.79)/0.8642 = 9.23 cm⁻¹ per GPa, and its Grüneisen parameter, the modulus times the slope over the frequency, is 36.0 × 9.23/442.8 = 0.75. An error bar is half the difference between the slopes from squeezing and from stretching, so it holds both the noise and the curvature.

| cm⁻¹ | Symmetry | Squeezed | Stretched | Slope (cm⁻¹ per GPa) | Grüneisen parameter | Kinetic energy and motion |
| --- | --- | --- | --- | --- | --- | --- |
| 37.01 | Eu | 39.14 | 34.89 | 4.91 ± 0.17 | 4.78 | Cs 53%, Na 35% |
| 39.30 | Eg | 42.45 | 36.53 | 6.85 ± 0.20 | 6.28 | Cs 67%, Na 23% |
| 57.02 | Eg | 60.11 | 54.02 | 7.04 ± 0.14 | 4.44 | Na 47%, Cs 33%, O 20% |
| 57.95 | A1g | 61.21 | 55.00 | 7.19 ± 0.10 | 4.47 | Cs 70%, Na 19% |
| 81.22 | Eu | 83.07 | 79.41 | 4.24 ± 0.11 | 1.88 | Na 73%, O 26% |
| 82.80 | A2u | 83.70 | 81.92 | 2.06 ± 0.04 | 0.90 | Cs 48%, Na 36%, O 16% |
| 109.17 | Eg | 111.05 | 107.29 | 4.35 ± 0.14 | 1.43 | Na 84%, O 16% |
| 128.72 | B1g | 131.41 | 126.03 | 6.23 ± 0.21 | 1.74 | Na 100% |
| 129.35 | Eu | 131.70 | 127.01 | 5.43 ± 0.18 | 1.51 | Na 95% |
| 136.26 | A1g | 138.12 | 134.49 | 4.20 ± 0.04 | 1.11 | Na 54%, Cs 26%, O 20% |
| 158.97 | B2u | 161.46 | 156.50 | 5.73 ± 0.18 | 1.30 | Na 100% |
| 183.92 | A2u | 185.54 | 182.35 | 3.69 ± 0.07 | 0.72 | Na 61%, O 33% |
| 194.12 | B1g | 196.50 | 191.77 | 5.48 ± 0.17 | 1.02 | Na 100% |
| 223.71 | B2u | 226.08 | 221.37 | 5.45 ± 0.17 | 0.88 | Na 100% |
| 233.57 | Eu | 235.89 | 231.32 | 5.28 ± 0.11 | 0.81 | O 57%, Na 43% |
| 233.92 | Eg | 236.24 | 231.66 | 5.30 ± 0.13 | 0.82 | O 57%, Na 43% |
| 242.28 | B1g | 244.67 | 239.92 | 5.49 ± 0.17 | 0.82 | Na 100% |
| 243.72 | A1g | 245.66 | 241.80 | 4.46 ± 0.13 | 0.66 | Na 64%, O 33% |
| 250.18 | Eg | 252.27 | 248.11 | 4.81 ± 0.15 | 0.69 | Na 98% |
| 255.91 | Eu | 257.56 | 254.28 | 3.79 ± 0.12 | 0.53 | Na 92% |
| 259.46 | Eg | 260.29 | 258.62 | 1.93 ± 0.07 | 0.27 | Na 78%, O 22% |
| 279.75 | Eu | 283.13 | 276.40 | 7.78 ± 0.26 | 1.00 | Na 68%, O 31%; stretches Na–O |
| 279.86 | Eg | 283.27 | 276.47 | 7.87 ± 0.26 | 1.01 | Na 68%, O 32%; stretches Na–O |
| 282.32 | A2u | 284.58 | 280.10 | 5.18 ± 0.14 | 0.66 | O 52%, Na 48% |
| 305.33 | Eu | 310.21 | 300.49 | 11.25 ± 0.35 | 1.33 | O 75%, Na 25%; stretches Na–O |
| 308.61 | Eg | 313.74 | 303.53 | 11.81 ± 0.37 | 1.38 | O 73%, Na 27%; stretches Na–O |
| 315.95 | Eu | 321.05 | 310.89 | 11.75 ± 0.37 | 1.34 | O 70%, Na 30%; stretches Na–O |
| 316.38 | Eg | 321.54 | 311.27 | 11.88 ± 0.38 | 1.35 | O 69%, Na 31%; stretches Na–O |
| 323.04 | A2u | 325.75 | 320.36 | 6.24 ± 0.19 | 0.70 | Na 60%, O 39%; stretches Na–O |
| 354.34 | A1g | 357.46 | 351.29 | 7.14 ± 0.18 | 0.73 | O 94%; stretches Na–O |
| 383.84 | A2u | 387.27 | 380.45 | 7.89 ± 0.25 | 0.74 | O 72%, Na 27%; stretches Na–O |
| 405.94 | A1g | 409.45 | 402.46 | 8.08 ± 0.25 | 0.72 | O 70%, Na 30%; stretches Na–O |
| 431.14 | A2u | 434.97 | 427.34 | 8.83 ± 0.27 | 0.74 | O 72%, Na 28%; stretches Na–O |
| 442.76 | A1g | 446.77 | 438.79 | 9.23 ± 0.29 | 0.75 | O 73%, Na 27%; stretches Na–O |

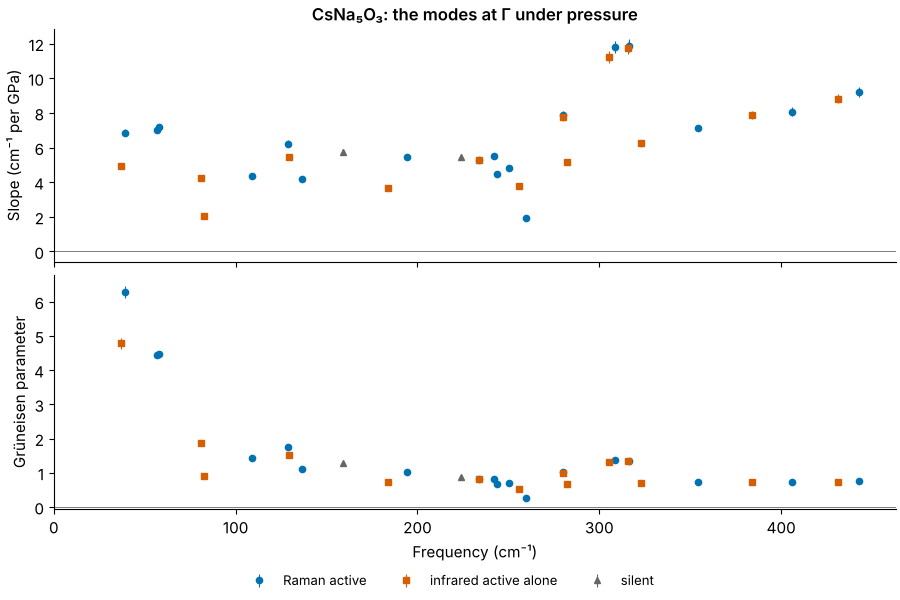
The slope with pressure (top) and the Grüneisen parameter (bottom) of each mode at Γ of polymorph S18 of CsNa5O3. An error bar is half the difference between the slopes from squeezing and from stretching.

The error bars are numerical, and rounded up. They leave out the functional's own error, which is usually the larger, and all effects of temperature.


```
Our DFT code, r²SCAN+rVV10, the forces in the squeezed cell: 18 atoms (P4/nmm at rest), 8×8×2 k-points, 500 eV, 3 s (median of 15 runs) on one NVIDIA H100 GPU
Our DFT code, r²SCAN+rVV10, the forces in the stretched cell: 18 atoms (P4/nmm at rest), 8×8×2 k-points, 500 eV, 3 s (median of 15 runs) on one NVIDIA H100 GPU
```

## Photoelasticity: polymorph S18 of CsNa5O3

The modes are from r²SCAN+rVV10, and the response to a field from r²SCAN, in our DFT code.

A strain changes the refractive indices. The photoelastic tensor p is the slope of the inverse of ε∞ against the strain.

The relaxed cell was strained in each of the six ways, in both senses, with the atoms held at their fractional places. The stress in GPa, positive in tension, and the forces in eV/Å are from r²SCAN+rVV10 on a mesh of 7×7×2 k-points. ε∞ is from r²SCAN on a mesh of 5×5×1. Shears are engineering strains, and tensors are listed as xx, yy, zz, yz, xz and xy. Our DFT code returned:

```
strain xx +1%
stress 0.9003 0.2633 0.2588 0.0000 0.0045 0.0000
ε∞ 3.219830 3.202024 3.104605 0.000000 0.005365 0.000000
O1 -0.00001 0.00000 0.00008
O2 0.00001 0.00000 -0.00008
O3 -0.00362 0.00000 0.00571
O4 0.00063 0.00000 -0.00414
O5 -0.00063 0.00000 0.00414
O6 0.00362 0.00000 -0.00571
Na1 0.00142 0.00000 -0.01084
Na2 -0.00142 0.00000 0.01084
Na3 -0.00142 0.00000 0.01054
Na4 0.00142 0.00000 -0.01054
Na5 -0.00145 0.00000 0.01066
Na6 0.00057 0.00000 -0.00229
Na7 0.00138 0.00000 -0.01018
Na8 0.00145 0.00000 -0.01066
Na9 -0.00138 0.00000 0.01018
Na10 -0.00057 0.00000 0.00229
Cs1 -0.00088 0.00000 0.01914
Cs2 0.00088 0.00000 -0.01914

strain xx -1%
stress -0.9604 -0.2699 -0.2727 0.0000 -0.0029 0.0000
ε∞ 3.201972 3.220427 3.089169 0.000000 0.005939 0.000000
O1 0.00001 0.00000 -0.00005
O2 -0.00001 0.00000 0.00005
O3 0.00405 0.00000 -0.00734
O4 -0.00064 0.00000 0.00385
O5 0.00064 0.00000 -0.00385
O6 -0.00405 0.00000 0.00734
Na1 -0.00213 0.00000 0.01353
Na2 0.00213 0.00000 -0.01353
Na3 0.00214 0.00000 -0.01327
Na4 -0.00214 0.00000 0.01327
Na5 0.00217 0.00000 -0.01339
Na6 0.00017 0.00000 -0.00052
Na7 -0.00215 0.00000 0.01309
Na8 -0.00217 0.00000 0.01339
Na9 0.00215 0.00000 -0.01309
Na10 -0.00017 0.00000 0.00052
Cs1 0.00113 0.00000 -0.02136
Cs2 -0.00113 0.00000 0.02136

strain yy +1%
stress 0.2633 0.9008 0.2585 0.0000 0.0002 0.0000
ε∞ 3.201744 3.220147 3.104672 0.000000 0.004813 0.000000
O1 0.00000 0.00000 0.00008
O2 0.00000 0.00000 -0.00008
O3 -0.00029 0.00000 0.00582
O4 0.00021 0.00000 -0.00418
O5 -0.00021 0.00000 0.00418
O6 0.00029 0.00000 -0.00582
Na1 -0.00053 0.00000 0.01074
Na2 0.00053 0.00000 -0.01074
Na3 0.00053 0.00000 -0.01062
Na4 -0.00053 0.00000 0.01062
Na5 0.00054 0.00000 -0.01091
Na6 0.00051 0.00000 -0.01028
Na7 0.00012 0.00000 -0.00234
Na8 -0.00054 0.00000 0.01091
Na9 -0.00012 0.00000 0.00234
Na10 -0.00051 0.00000 0.01028
Cs1 -0.00094 0.00000 0.01908
Cs2 0.00094 0.00000 -0.01908

strain yy -1%
stress -0.2699 -0.9606 -0.2725 0.0000 0.0001 0.0000
ε∞ 3.220149 3.202346 3.089214 0.000000 0.006492 0.000000
O1 0.00000 0.00000 -0.00005
O2 0.00000 0.00000 0.00005
O3 0.00037 0.00000 -0.00746
O4 -0.00019 0.00000 0.00389
O5 0.00019 0.00000 -0.00389
O6 -0.00037 0.00000 0.00746
Na1 0.00067 0.00000 -0.01349
Na2 -0.00067 0.00000 0.01349
Na3 -0.00066 0.00000 0.01337
Na4 0.00066 0.00000 -0.01337
Na5 -0.00067 0.00000 0.01363
Na6 -0.00065 0.00000 0.01321
Na7 0.00002 0.00000 -0.00050
Na8 0.00067 0.00000 -0.01363
Na9 -0.00002 0.00000 0.00050
Na10 0.00065 0.00000 -0.01321
Cs1 0.00105 0.00000 -0.02131
Cs2 -0.00105 0.00000 0.02131

strain zz +1%
stress 0.2566 0.2564 0.8592 0.0000 -0.0021 0.0000
ε∞ 3.218635 3.218991 3.096466 0.000000 0.006401 0.000000
O1 0.00001 0.00000 -0.00012
O2 -0.00001 0.00000 0.00012
O3 0.00198 0.00000 0.02868
O4 -0.00059 0.00000 0.00337
O5 0.00059 0.00000 -0.00337
O6 -0.00198 0.00000 -0.02868
Na1 -0.00103 0.00000 0.00006
Na2 0.00103 0.00000 -0.00006
Na3 0.00104 0.00000 0.00007
Na4 -0.00104 0.00000 -0.00007
Na5 0.00106 0.00000 0.00020
Na6 -0.00072 0.00000 0.00996
Na7 -0.00154 0.00000 0.00991
Na8 -0.00106 0.00000 -0.00020
Na9 0.00154 0.00000 -0.00991
Na10 0.00072 0.00000 -0.00996
Cs1 -0.00221 0.00000 0.04404
Cs2 0.00221 0.00000 -0.04404

strain zz -1%
stress -0.2746 -0.2744 -0.8686 0.0000 -0.0012 0.0000
ε∞ 3.202991 3.203324 3.097742 0.000000 0.004867 0.000000
O1 -0.00001 0.00000 0.00015
O2 0.00001 0.00000 -0.00015
O3 -0.00216 0.00000 -0.02933
O4 0.00064 0.00000 -0.00387
O5 -0.00064 0.00000 0.00387
O6 0.00216 0.00000 0.02933
Na1 0.00130 0.00000 -0.00001
Na2 -0.00130 0.00000 0.00001
Na3 -0.00131 0.00000 -0.00011
Na4 0.00131 0.00000 0.00011
Na5 -0.00133 0.00000 -0.00022
Na6 0.00062 0.00000 -0.01048
Na7 0.00182 0.00000 -0.01038
Na8 0.00133 0.00000 0.00022
Na9 -0.00182 0.00000 0.01038
Na10 -0.00062 0.00000 0.01048
Cs1 0.00222 0.00000 -0.04550
Cs2 -0.00222 0.00000 0.04550

strain yz +2%
stress -0.0029 -0.0329 -0.0197 0.5893 0.0006 0.0036
ε∞ 3.210883 3.209649 3.095946 0.007021 0.005713 -0.001283
O1 0.00000 0.00010 0.00000
O2 0.00000 -0.00010 0.00000
O3 0.00018 0.07098 -0.00208
O4 0.00001 -0.00880 -0.00008
O5 -0.00001 0.00880 0.00008
O6 -0.00018 -0.07098 0.00208
Na1 0.00013 0.02441 -0.00299
Na2 -0.00013 -0.02441 0.00299
Na3 -0.00013 -0.02399 0.00298
Na4 0.00013 0.02399 -0.00298
Na5 -0.00013 -0.02360 0.00303
Na6 -0.00013 -0.02396 0.00247
Na7 0.00002 -0.00323 -0.00163
Na8 0.00013 0.02360 -0.00303
Na9 -0.00002 0.00323 0.00163
Na10 0.00013 0.02396 -0.00247
Cs1 0.00006 0.00004 -0.00096
Cs2 -0.00006 -0.00004 0.00096

strain yz -2%
stress -0.0029 -0.0329 -0.0197 -0.5893 0.0006 -0.0036
ε∞ 3.210883 3.209649 3.095946 -0.007021 0.005713 0.001283
O1 0.00000 -0.00010 0.00000
O2 0.00000 0.00010 0.00000
O3 0.00018 -0.07098 -0.00208
O4 0.00001 0.00880 -0.00008
O5 -0.00001 -0.00880 0.00008
O6 -0.00018 0.07098 0.00208
Na1 0.00013 -0.02441 -0.00299
Na2 -0.00013 0.02441 0.00299
Na3 -0.00013 0.02399 0.00298
Na4 0.00013 -0.02399 -0.00298
Na5 -0.00013 0.02360 0.00303
Na6 -0.00013 0.02396 0.00247
Na7 0.00002 0.00323 -0.00163
Na8 0.00013 -0.02360 -0.00303
Na9 -0.00002 -0.00323 0.00163
Na10 0.00013 -0.02396 -0.00247
Cs1 0.00006 -0.00004 -0.00096
Cs2 -0.00006 0.00004 0.00096

strain xz +2%
stress -0.0251 -0.0028 -0.0204 0.0000 0.5880 0.0000
ε∞ 3.208852 3.209545 3.097482 0.000000 0.012615 0.000000
O1 0.00010 0.00000 0.00003
O2 -0.00010 0.00000 -0.00003
O3 0.07071 0.00000 -0.00077
O4 -0.00872 0.00000 -0.00128
O5 0.00872 0.00000 0.00128
O6 -0.07071 0.00000 0.00077
Na1 -0.02327 0.00000 0.00063
Na2 0.02327 0.00000 -0.00063
Na3 0.02364 0.00000 -0.00060
Na4 -0.02364 0.00000 0.00060
Na5 0.02407 0.00000 -0.00059
Na6 -0.00357 0.00000 -0.00289
Na7 -0.02349 0.00000 -0.00089
Na8 -0.02407 0.00000 0.00059
Na9 0.02349 0.00000 0.00089
Na10 0.00357 0.00000 0.00289
Cs1 0.00014 0.00000 -0.00339
Cs2 -0.00014 0.00000 0.00339

strain xz -2%
stress -0.0401 -0.0030 -0.0189 0.0000 -0.5911 0.0000
ε∞ 3.210033 3.212922 3.094415 0.000000 -0.001342 0.000000
O1 -0.00010 0.00000 -0.00002
O2 0.00010 0.00000 0.00002
O3 -0.07077 0.00000 -0.00338
O4 0.00872 0.00000 0.00111
O5 -0.00872 0.00000 -0.00111
O6 0.07077 0.00000 0.00338
Na1 0.02359 0.00000 0.00541
Na2 -0.02359 0.00000 -0.00541
Na3 -0.02398 0.00000 -0.00535
Na4 0.02398 0.00000 0.00535
Na5 -0.02440 0.00000 -0.00538
Na6 0.00276 0.00000 -0.00040
Na7 0.02399 0.00000 0.00583
Na8 0.02440 0.00000 0.00538
Na9 -0.02399 0.00000 -0.00583
Na10 -0.00276 0.00000 0.00040
Cs1 -0.00019 0.00000 0.00146
Cs2 0.00019 0.00000 -0.00146

strain xy +2%
stress 0.0017 0.0017 -0.0064 0.0037 0.0007 0.6636
ε∞ 3.209626 3.209836 3.096422 -0.001274 0.005598 -0.018752
O1 0.00000 -0.00001 0.00000
O2 0.00000 0.00001 0.00000
O3 -0.00016 -0.00350 0.00171
O4 0.00001 0.00044 -0.00017
O5 -0.00001 -0.00044 0.00017
O6 0.00016 0.00350 -0.00171
Na1 0.00002 -0.00120 0.00002
Na2 -0.00002 0.00120 -0.00002
Na3 -0.00002 0.00118 0.00001
Na4 0.00002 -0.00118 -0.00001
Na5 -0.00002 0.00116 0.00003
Na6 0.00003 0.00118 -0.00045
Na7 0.00008 0.00017 -0.00046
Na8 0.00002 -0.00116 -0.00003
Na9 -0.00008 -0.00017 0.00046
Na10 -0.00003 -0.00118 0.00045
Cs1 0.00007 -0.00001 -0.00175
Cs2 -0.00007 0.00001 0.00175

strain xy -2%
stress 0.0017 0.0017 -0.0064 -0.0037 0.0007 -0.6636
ε∞ 3.209626 3.209836 3.096422 0.001274 0.005598 0.018752
O1 0.00000 0.00001 0.00000
O2 0.00000 -0.00001 0.00000
O3 -0.00016 0.00350 0.00171
O4 0.00001 -0.00044 -0.00017
O5 -0.00001 0.00044 0.00017
O6 0.00016 -0.00350 -0.00171
Na1 0.00002 0.00120 0.00002
Na2 -0.00002 -0.00120 -0.00002
Na3 -0.00002 -0.00118 0.00001
Na4 0.00002 0.00118 -0.00001
Na5 -0.00002 -0.00116 0.00003
Na6 0.00003 -0.00118 -0.00045
Na7 0.00008 -0.00017 -0.00046
Na8 0.00002 0.00116 -0.00003
Na9 -0.00008 0.00017 0.00046
Na10 -0.00003 0.00118 0.00045
Cs1 0.00007 0.00001 -0.00175
Cs2 -0.00007 -0.00001 0.00175
```

For the strain xx, ε∞ xx has the slope (3.219830 − 3.201972)/0.02 = 0.8929. The slope of the inverse is −ε∞⁻¹ (slope) ε∞⁻¹. Here and for the indices, ε∞ is the unstrained one of the permittivity's run, from a mesh of 5×5×1, whose xx, yy, zz, yz, xz and xy are 3.2160, 3.2162, 3.1044, 0.0000, 0.0055, 0.0000. With the light's pairs xx, yy, zz, yz, xz and xy as rows and the strains as columns, and averaged over the symmetry, p with the atoms held is:

```
-0.086   0.089  -0.076   0.000   0.003   0.000
 0.089  -0.086  -0.076   0.000   0.008   0.000
-0.080  -0.080   0.007   0.000  -0.008   0.000
 0.000   0.000   0.000  -0.035   0.000   0.006
 0.003   0.008  -0.008   0.000  -0.035   0.000
 0.000   0.000   0.000   0.006   0.000   0.091
```

The strain's forces shift the atoms by the inverse of the force constants times those forces, and the Raman tensors turn the shifts into a further change of ε∞, 4π/V times their product. That adds:

```
 0.017  -0.002   0.024   0.000  -0.008   0.000
-0.002   0.016   0.025   0.000  -0.001   0.000
 0.013   0.014   0.044   0.000   0.006   0.000
 0.000   0.000   0.000   0.072   0.000  -0.004
-0.007  -0.001   0.006   0.000   0.072   0.000
 0.000   0.000   0.000  -0.004   0.000   0.000
```

So the whole tensor is:

```
-0.070   0.087  -0.051   0.000  -0.005   0.000
 0.087  -0.070  -0.051   0.000   0.007   0.000
-0.067  -0.066   0.050   0.000  -0.002   0.000
 0.000   0.000   0.000   0.037   0.000   0.003
-0.004   0.008  -0.001   0.000   0.037   0.000
 0.000   0.000   0.000   0.003   0.000   0.091
```

The strain xy was repeated from a mesh of 7×7×2, which returned these values of ε∞ for its two senses:

```
3.216625 3.216896 3.103837 -0.001282 0.005580 -0.017706
3.216625 3.216896 3.103837 0.001282 0.005580 0.017706
```

Its largest entry is p₆₆ = 0.091. The entries with the atoms held miss the crystal's symmetry by up to 0.0000, the tests of the frequencies move the ions' part by up to 0.0004, and the Raman tensors' error by up to 0.0004. That repeat moves its column by up to 0.0051. In quadrature, and rounded up, that is ±0.006. The cutoff and the size of the strains weren't tested.

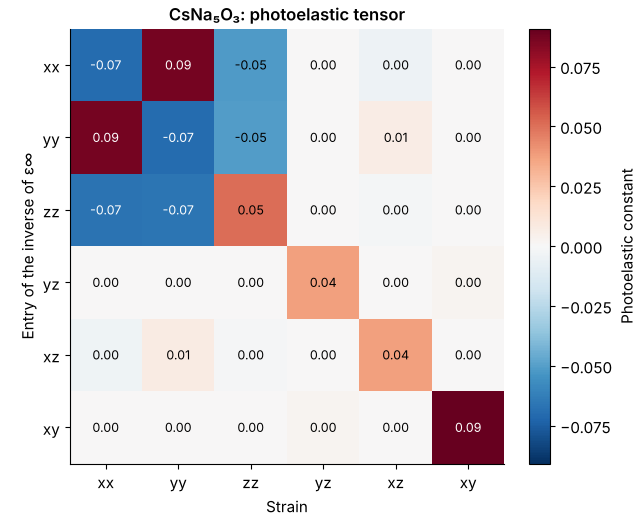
The photoelastic constants of polymorph S18 of CsNa5O3, with the atoms free: the change of each entry of the inverse of ε∞ for each strain.

The same stresses and forces give the elastic constants in GPa, with the atoms free:

```
90.1  26.1  20.8   0.0   1.4   0.0
26.1  90.2  20.8   0.0   0.3   0.0
20.8  20.8  46.4   0.0   0.8   0.0
 0.0   0.0   0.0  20.4   0.0   0.6
 1.4   0.3   0.8   0.0  20.4   0.0
 0.0   0.0   0.0   0.6   0.0  33.2
```

Their inverse gives the strains for a pressure of 1 GPa as -0.5668, -0.5642, -1.6480, 0.0000, 0.1072, 0.0000%. Through p, ε∞ then changes by -0.00773, -0.00775 and 0.00077 along x, y and z, and over 2n that is -0.00216, -0.00216 and 0.00022 in the index for each GPa.

Sound bends light in proportion to n⁶p²/ρv³. The density ρ is 3421 kg/m³, and the speed v of a compression along each axis, taken as √(C/ρ) with that axis's own constant, is 5132, 5136 and 3684 m/s. With the light's polarisation as rows and the sound's direction as columns, the figures in 10⁻¹⁵ s³/kg are:

```
0.35  0.54  0.51
0.54  0.35  0.50
0.29  0.28  0.44
```

That leaves out the coupling to shear waves along an axis of low symmetry.

The error bars are numerical, and rounded up. They leave out the functional's own error, which is usually the larger, and all effects of temperature.


These are this log's own runs. The modes and the unstrained crystal's tensors are from those of the earlier logs, whose wall times name their builds.

```
Our DFT code, r²SCAN+rVV10, the stress and forces of a strained cell: 18 atoms (P4/nmm at rest), 7×7×2 k-points, 500 eV, 3 s (median of 12 runs) on one NVIDIA H100 GPU
Our DFT code, r²SCAN, ε∞ of a strained cell: 18 atoms (P4/nmm at rest), 5×5×1 k-points, 500 eV, 13 s (median of 12 runs) on one NVIDIA H100 GPU; the unmoved cell's ε∞ took 3 s, but in a newer build
Our DFT code, r²SCAN, ε∞ of a strained cell, from a finer mesh: 18 atoms (P4/nmm at rest), 7×7×2 k-points, 500 eV, 43 s (median of 2 runs) on one NVIDIA H100 GPU
```

## Thermal expansion and heat capacity of polymorph S18

The phonons here are calculated in the learned interatomic potential that was used for the structure search.

A harmonic crystal doesn't expand. A real one does because its frequencies change with strain, so that straining it can lower the phonons' free energy at the cost of some elastic energy. Two routes are taken. The first expands to first order about the static structure, which gives every direction. The second finds the least of the free energy over several volumes, which also gives the bulk modulus against temperature, but it keeps the static shape of the cell at each volume. Neither includes the change of frequency that the phonons' own amplitudes bring.

### Polymorph S18

The structure (P2_1/m, 18 atoms) was taken from DFT and relaxed again in the learned potential, since phonons need a structure at rest in the forces that are used. Its volume went from 16.447 to 16.059 Å³ per atom, a change of −2.4%, and the furthest that an atom moved within the cell was 0.846 Å. The conventional cell is then a = 3.890, b = 3.890 and c = 19.101 Å, with α = 90.0°, β = 90.0° and γ = 90.0°. A shaken copy fell 5.2 meV per atom lower than the unshaken one had relaxed to, ending in P4/nmm, and that copy is the one used.

The force constants come from moving each of the 18 atoms of the primitive cell by ±0.02 Å along three axes, in a supercell of 2052 atoms. On a mesh of 16×16×4 wave vectors, which avoids Γ, the frequencies reach 13.87 THz and average 6.70 THz. The lowest is 0.28 THz, so none is imaginary.

The mesh's modes are spread as follows, per atom of the crystal. Each mode is divided among the elements by their shares of its kinetic energy.

| Frequency (THz) | All | O | Na | Cs |
| --- | --- | --- | --- | --- |
| 0.00 to 0.46 | 0.0009 | 0.0001 | 0.0003 | 0.0004 |
| 0.46 to 0.92 | 0.0238 | 0.0008 | 0.0020 | 0.0209 |
| 0.92 to 1.39 | 0.0661 | 0.0018 | 0.0045 | 0.0599 |
| 1.39 to 1.85 | 0.0932 | 0.0029 | 0.0080 | 0.0823 |
| 1.85 to 2.31 | 0.1057 | 0.0047 | 0.0134 | 0.0876 |
| 2.31 to 2.77 | 0.0884 | 0.0064 | 0.0184 | 0.0636 |
| 2.77 to 3.24 | 0.0399 | 0.0084 | 0.0287 | 0.0029 |
| 3.24 to 3.70 | 0.0895 | 0.0116 | 0.0756 | 0.0023 |
| 3.70 to 4.16 | 0.1844 | 0.0152 | 0.1663 | 0.0028 |
| 4.16 to 4.62 | 0.1263 | 0.0191 | 0.1047 | 0.0025 |
| 4.62 to 5.09 | 0.1227 | 0.0129 | 0.1082 | 0.0016 |
| 5.09 to 5.55 | 0.0985 | 0.0162 | 0.0806 | 0.0017 |
| 5.55 to 6.01 | 0.1255 | 0.0221 | 0.1019 | 0.0015 |
| 6.01 to 6.47 | 0.1132 | 0.0213 | 0.0912 | 0.0007 |
| 6.47 to 6.94 | 0.1621 | 0.0447 | 0.1170 | 0.0004 |
| 6.94 to 7.40 | 0.1589 | 0.0365 | 0.1219 | 0.0004 |
| 7.40 to 7.86 | 0.2408 | 0.0654 | 0.1749 | 0.0004 |
| 7.86 to 8.32 | 0.2070 | 0.0625 | 0.1442 | 0.0003 |
| 8.32 to 8.79 | 0.1651 | 0.0659 | 0.0990 | 0.0002 |
| 8.79 to 9.25 | 0.3076 | 0.2008 | 0.1067 | 0.0002 |
| 9.25 to 9.71 | 0.1217 | 0.0832 | 0.0384 | 0.0001 |
| 9.71 to 10.17 | 0.0455 | 0.0380 | 0.0074 | 0.0001 |
| 10.17 to 10.63 | 0.0559 | 0.0477 | 0.0081 | 0.0001 |
| 10.63 to 11.10 | 0.0533 | 0.0469 | 0.0063 | 0.0001 |
| 11.10 to 11.56 | 0.0499 | 0.0425 | 0.0073 | 0.0001 |
| 11.56 to 12.02 | 0.0558 | 0.0465 | 0.0092 | 0.0001 |
| 12.02 to 12.48 | 0.0485 | 0.0382 | 0.0103 | 0.0000 |
| 12.48 to 12.95 | 0.0266 | 0.0203 | 0.0062 | 0.0000 |
| 12.95 to 13.41 | 0.0165 | 0.0124 | 0.0041 | 0.0000 |
| 13.41 to 13.87 | 0.0067 | 0.0050 | 0.0017 | 0.0000 |

#### Heat capacity and entropy

With x = hν/kT, a mode adds k·x²eˣ/(eˣ − 1)² to the heat capacity, k[x/(eˣ − 1) − ln(1 − e⁻ˣ)] to the entropy, and hν/2 + kT ln(1 − e⁻ˣ) to the free energy. These are averaged over the mesh, and given per atom. The mean square frequency is 53.34 THz², which corresponds to a Debye temperature of (h/k)·√(5⟨ν²⟩/3) = 453 K.

| T (K) | Free energy (meV) | Energy (meV) | Entropy (k) | Cv (k) | Cv (J/(g K)) |
| --- | --- | --- | --- | --- | --- |
| 0 | 41.56 | 41.56 | 0.0000 | 0.0000 | 0.0000 |
| 30 | 41.47 | 41.77 | 0.1161 | 0.2437 | 0.0616 |
| 40 | 41.33 | 42.04 | 0.2060 | 0.3915 | 0.0990 |
| 50 | 41.11 | 42.45 | 0.3109 | 0.5577 | 0.1411 |
| 75 | 40.12 | 44.14 | 0.6226 | 1.0142 | 0.2565 |
| 100 | 38.40 | 46.80 | 0.9745 | 1.4407 | 0.3644 |
| 125 | 35.91 | 50.29 | 1.3344 | 1.7832 | 0.4510 |
| 150 | 32.66 | 54.42 | 1.6836 | 2.0423 | 0.5166 |
| 200 | 24.00 | 64.02 | 2.3220 | 2.3798 | 0.6019 |
| 250 | 12.77 | 74.73 | 2.8757 | 2.5734 | 0.6509 |
| 300 | −0.68 | 86.09 | 3.3562 | 2.6913 | 0.6807 |
| 350 | −16.06 | 97.86 | 3.7772 | 2.7673 | 0.6999 |
| 400 | −33.16 | 109.90 | 4.1502 | 2.8188 | 0.7130 |
| 450 | −51.77 | 122.13 | 4.4845 | 2.8551 | 0.7221 |
| 500 | −71.76 | 134.49 | 4.7867 | 2.8816 | 0.7289 |
| 600 | −115.35 | 159.49 | 5.3155 | 2.9169 | 0.7378 |
| 700 | −163.15 | 184.72 | 5.7669 | 2.9385 | 0.7432 |
| 800 | −214.57 | 210.11 | 6.1603 | 2.9527 | 0.7468 |
| 900 | −269.19 | 235.60 | 6.5086 | 2.9625 | 0.7493 |
| 1000 | −326.64 | 261.16 | 6.8212 | 2.9696 | 0.7511 |

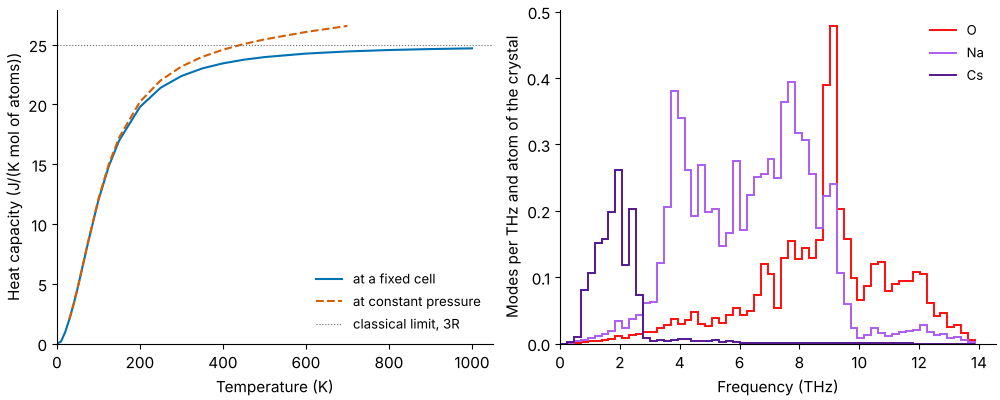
The lattice's heat capacity in S18 (left), and the density of the phonons from which it comes, divided among the elements by their shares of each mode's kinetic energy (right). The curve at constant pressure ends before the strain from warming passes 1.7% in the mean or 3% in one direction.

#### Stiffness

The cell was strained by ±0.6% in each of the six Voigt directions, with shears as engineering strains, and its atoms were relaxed each time. x, y and z are the Cartesian axes in which the conventional cell's unit vectors are a = (0.999, 0.000, 0.049), b = (0.000, 1.000, 0.000), c = (−0.049, 0.000, 0.999). Stresses are in GPa, and positive in tension.

| Strain | xx | yy | zz | yz | xz | xy | Energy (meV/atom) | Largest shift (Å) |
| --- | --- | --- | --- | --- | --- | --- | --- | --- |
| +xx | 0.521 | 0.151 | 0.125 | 0.000 | 0.008 | 0.000 | 0.158 | 0.004 |
| −xx | −0.544 | −0.155 | −0.132 | 0.000 | −0.008 | 0.000 | 0.163 | 0.004 |
| +yy | 0.151 | 0.522 | 0.125 | 0.000 | 0.001 | 0.000 | 0.158 | 0.004 |
| −yy | −0.156 | −0.545 | −0.132 | 0.000 | −0.001 | 0.000 | 0.163 | 0.004 |
| +zz | 0.122 | 0.122 | 0.312 | 0.000 | 0.001 | 0.000 | 0.096 | 0.022 |
| −zz | −0.136 | −0.135 | −0.365 | 0.000 | −0.001 | 0.000 | 0.106 | 0.019 |
| +yz | −0.001 | −0.002 | −0.004 | 0.118 | 0.000 | 0.004 | 0.036 | 0.019 |
| −yz | −0.001 | −0.002 | −0.004 | −0.119 | 0.000 | −0.004 | 0.036 | 0.019 |
| +xz | 0.006 | 0.000 | −0.002 | 0.000 | 0.119 | 0.000 | 0.036 | 0.019 |
| −xz | −0.010 | −0.002 | −0.005 | 0.000 | −0.118 | 0.000 | 0.036 | 0.019 |
| +xy | 0.001 | 0.001 | −0.001 | 0.004 | 0.000 | 0.202 | 0.061 | 0.001 |
| −xy | 0.000 | 0.001 | −0.001 | −0.004 | 0.000 | −0.202 | 0.061 | 0.001 |

Each column of the stiffness is the difference between two such stresses over 0.012. So C₁₁ = (0.521 − (−0.544))/0.012 = 88.8 GPa. Making the matrix symmetric and giving it the relaxed structure's symmetry changes no entry by more than 0.1 GPa.

| C (GPa) | xx | yy | zz | yz | xz | xy |
| --- | --- | --- | --- | --- | --- | --- |
| xx | 88.8 | 25.6 | 21.5 | 0.0 | 1.4 | 0.0 |
| yy | 25.6 | 88.9 | 21.4 | 0.0 | 0.2 | 0.0 |
| zz | 21.5 | 21.4 | 56.4 | 0.0 | 0.2 | 0.0 |
| yz | 0.0 | 0.0 | 0.0 | 19.7 | 0.0 | 0.7 |
| xz | 1.4 | 0.2 | 0.2 | 0.0 | 19.8 | 0.0 |
| xy | 0.0 | 0.0 | 0.0 | 0.7 | 0.0 | 33.6 |

Its least eigenvalue is 19.7 GPa, so it resists every strain. Its inverse is the compliance S, and one over the sum of S's upper left nine entries is the static bulk modulus under even pressure, 39.1 GPa.

#### Grüneisen parameters

The force constants were calculated again in each of the twelve strained cells. A mode with eigenvector e and angular frequency ω then has γᵢ = −⟨e|∂D/∂εᵢ|e⟩/(2ω²) = −∂ln ω/∂εᵢ, where D is the dynamical matrix, and its volume parameter is the mean of γ along x, y and z. The optical modes at Γ are these. Each tensor is given the relaxed structure's symmetry, since a supercell can have less. Modes within 0.005 THz share their mean. No separate long-range electric term is added to the phonons, so the splitting of longitudinal from transverse optical modes is missing at Γ and rough near it.

| Mode | THz | Mostly | γ xx | γ yy | γ zz | γ volume |
| --- | --- | --- | --- | --- | --- | --- |
| 4 | 1.09 | Cs 53% | 4.40 | 4.39 | 5.07 | 4.62 |
| 5 | 1.09 | Cs 53% | 4.40 | 4.39 | 5.07 | 4.62 |
| 6 | 1.17 | Cs 67% | 2.48 | 2.47 | 8.42 | 4.46 |
| 7 | 1.18 | Cs 68% | 2.48 | 2.47 | 8.42 | 4.46 |
| 8 | 1.68 | Na 48% | 3.93 | 3.93 | 4.46 | 4.11 |
| 9 | 1.69 | Na 48% | 3.90 | 3.90 | 4.33 | 4.04 |
| 10 | 1.79 | Cs 71% | 2.45 | 2.44 | 4.65 | 3.18 |
| 11 | 2.42 | Na 73% | 2.58 | 2.58 | 1.39 | 2.18 |
| 12 | 2.43 | Na 73% | 2.32 | 2.32 | 1.64 | 2.09 |
| 13 | 2.50 | Cs 47% | 0.84 | 0.84 | 0.91 | 0.87 |
| 14 | 3.22 | Na 85% | 2.39 | 2.39 | 0.97 | 1.92 |
| 15 | 3.22 | Na 85% | 2.41 | 2.41 | 1.04 | 1.95 |
| 16 | 3.71 | Na 100% | 2.09 | 2.09 | 2.10 | 2.09 |
| 17 | 3.76 | Na 95% | 2.80 | 2.81 | 0.96 | 2.19 |
| 18 | 3.77 | Na 95% | 2.80 | 2.81 | 0.96 | 2.19 |
| 19 | 4.11 | Na 54% | 1.11 | 1.11 | 1.39 | 1.21 |
| 20 | 4.64 | Na 100% | 1.20 | 1.20 | 1.61 | 1.34 |
| 21 | 5.55 | Na 61% | 1.10 | 1.10 | 0.62 | 0.94 |
| 22 | 5.71 | Na 100% | 0.70 | 0.70 | 1.46 | 0.96 |
| 23 | 6.61 | Na 100% | 0.49 | 0.49 | 1.30 | 0.76 |
| 24 | 6.94 | O 63% | 1.12 | 1.12 | 1.10 | 1.11 |
| 25 | 6.95 | O 63% | 1.13 | 1.13 | 1.02 | 1.09 |
| 26 | 6.95 | O 63% | 1.13 | 1.13 | 1.02 | 1.09 |
| 27 | 6.96 | O 63% | 1.13 | 1.13 | 0.92 | 1.06 |
| 28 | 7.18 | Na 100% | 0.42 | 0.41 | 1.36 | 0.73 |
| 29 | 7.34 | Na 64% | 0.96 | 0.96 | 0.46 | 0.79 |
| 30 | 7.44 | Na 98% | 1.47 | 1.47 | 0.24 | 1.06 |
| 31 | 7.45 | Na 98% | 1.47 | 1.47 | 0.24 | 1.06 |
| 32 | 7.66 | Na 93% | 1.11 | 1.11 | 0.26 | 0.83 |
| 33 | 7.66 | Na 93% | 1.11 | 1.11 | 0.26 | 0.83 |
| 34 | 7.86 | Na 82% | 0.55 | 0.55 | 0.24 | 0.44 |
| 35 | 7.86 | Na 82% | 0.55 | 0.55 | 0.24 | 0.44 |
| 36 | 8.21 | Na 75% | 1.30 | 1.31 | 0.69 | 1.10 |
| 37 | 8.22 | Na 74% | 1.30 | 1.31 | 0.69 | 1.10 |
| 38 | 8.22 | Na 75% | 1.30 | 1.31 | 0.69 | 1.10 |
| 39 | 8.22 | Na 75% | 1.30 | 1.31 | 0.69 | 1.10 |
| 40 | 8.46 | O 54% | 1.25 | 1.25 | 0.62 | 1.04 |
| 41 | 8.92 | O 76% | 2.08 | 2.09 | 1.23 | 1.80 |
| 42 | 8.92 | O 76% | 2.08 | 2.09 | 1.23 | 1.80 |
| 43 | 9.02 | O 76% | 2.06 | 2.06 | 1.20 | 1.77 |
| 44 | 9.02 | O 76% | 2.06 | 2.06 | 1.20 | 1.77 |
| 45 | 9.22 | O 72% | 1.95 | 1.96 | 1.23 | 1.71 |
| 46 | 9.22 | O 72% | 1.95 | 1.96 | 1.23 | 1.71 |
| 47 | 9.24 | O 72% | 1.97 | 1.97 | 1.21 | 1.71 |
| 48 | 9.24 | O 72% | 1.95 | 1.95 | 1.25 | 1.72 |
| 49 | 9.64 | Na 63% | 1.42 | 1.42 | 0.77 | 1.20 |
| 50 | 10.67 | O 94% | 1.39 | 1.39 | 0.37 | 1.05 |
| 51 | 11.58 | O 72% | 1.33 | 1.33 | 0.60 | 1.09 |
| 52 | 12.27 | O 70% | 1.15 | 1.16 | 0.30 | 0.87 |
| 53 | 13.13 | O 72% | 1.15 | 1.15 | 0.39 | 0.90 |
| 54 | 13.53 | O 73% | 0.94 | 0.95 | 0.56 | 0.82 |

Over the whole mesh, with the branches numbered by frequency at each wave vector:

| Branch | Range (THz) | Mean γ | Its standard deviation | Heat capacity at 300 K (k) | Mostly |
| --- | --- | --- | --- | --- | --- |
| 1 | 0.28 to 1.79 | 4.56 | 1.83 | 0.997 | Cs 95% |
| 2 | 0.34 to 1.80 | 4.14 | 1.94 | 0.996 | Cs 94% |
| 3 | 0.57 to 2.18 | 2.05 | 0.95 | 0.993 | Cs 90% |
| 4 | 0.88 to 2.20 | 2.28 | 1.04 | 0.993 | Cs 93% |
| 5 | 0.94 to 2.56 | 2.80 | 0.40 | 0.990 | Cs 90% |
| 6 | 1.27 to 2.64 | 2.87 | 0.43 | 0.988 | Cs 87% |
| 7 | 1.31 to 3.98 | 1.83 | 0.73 | 0.978 | Na 77% |
| 8 | 1.48 to 4.07 | 1.69 | 0.59 | 0.976 | Na 83% |
| 9 | 1.68 to 4.44 | 1.44 | 0.60 | 0.973 | Na 76% |
| 10 | 1.80 to 4.58 | 1.47 | 0.49 | 0.971 | Na 80% |
| 11 | 2.45 to 4.65 | 1.45 | 0.54 | 0.969 | Na 83% |
| 12 | 2.54 to 4.67 | 1.48 | 0.52 | 0.967 | Na 86% |
| 13 | 2.61 to 4.97 | 1.45 | 0.53 | 0.965 | Na 86% |
| 14 | 3.23 to 5.00 | 1.28 | 0.60 | 0.961 | Na 85% |
| 15 | 3.30 to 5.21 | 1.29 | 0.45 | 0.956 | Na 88% |
| 16 | 3.68 to 5.38 | 1.27 | 0.48 | 0.953 | Na 83% |
| 17 | 3.76 to 5.76 | 1.18 | 0.38 | 0.949 | Na 83% |
| 18 | 3.83 to 5.96 | 1.24 | 0.35 | 0.944 | Na 85% |
| 19 | 4.04 to 6.02 | 1.18 | 0.23 | 0.940 | Na 85% |
| 20 | 4.64 to 6.11 | 1.17 | 0.21 | 0.937 | Na 89% |
| 21 | 5.52 to 6.34 | 1.00 | 0.24 | 0.929 | Na 75% |
| 22 | 5.72 to 6.36 | 0.93 | 0.22 | 0.925 | Na 84% |
| 23 | 6.17 to 6.94 | 0.92 | 0.22 | 0.915 | Na 74% |
| 24 | 6.33 to 7.07 | 0.91 | 0.18 | 0.912 | Na 59% |
| 25 | 6.39 to 7.14 | 0.90 | 0.23 | 0.907 | Na 74% |
| 26 | 6.54 to 7.20 | 0.91 | 0.24 | 0.905 | Na 72% |
| 27 | 6.56 to 7.66 | 0.93 | 0.21 | 0.900 | Na 79% |
| 28 | 6.76 to 7.79 | 1.00 | 0.28 | 0.897 | Na 73% |
| 29 | 6.83 to 8.08 | 0.93 | 0.26 | 0.893 | Na 80% |
| 30 | 7.08 to 8.09 | 0.99 | 0.23 | 0.888 | Na 79% |
| 31 | 7.22 to 8.31 | 1.01 | 0.22 | 0.885 | Na 77% |
| 32 | 7.27 to 8.33 | 1.09 | 0.22 | 0.882 | Na 72% |
| 33 | 7.36 to 8.35 | 1.16 | 0.22 | 0.880 | Na 67% |
| 34 | 7.41 to 8.45 | 1.13 | 0.23 | 0.878 | Na 66% |
| 35 | 7.65 to 8.60 | 1.10 | 0.22 | 0.874 | Na 76% |
| 36 | 7.77 to 8.67 | 1.11 | 0.18 | 0.870 | Na 73% |
| 37 | 7.84 to 8.92 | 1.11 | 0.19 | 0.866 | Na 70% |
| 38 | 7.86 to 8.95 | 1.18 | 0.23 | 0.862 | Na 68% |
| 39 | 8.23 to 9.10 | 1.29 | 0.20 | 0.858 | Na 61% |
| 40 | 8.38 to 9.13 | 1.26 | 0.22 | 0.854 | Na 57% |
| 41 | 8.70 to 9.24 | 1.63 | 0.26 | 0.848 | O 62% |
| 42 | 8.76 to 9.25 | 1.69 | 0.17 | 0.846 | O 66% |
| 43 | 8.82 to 9.33 | 1.68 | 0.16 | 0.843 | O 67% |
| 44 | 8.95 to 9.39 | 1.64 | 0.17 | 0.841 | O 66% |
| 45 | 9.04 to 9.50 | 1.59 | 0.20 | 0.839 | O 66% |
| 46 | 9.05 to 9.58 | 1.50 | 0.23 | 0.836 | O 64% |
| 47 | 9.15 to 9.75 | 1.34 | 0.17 | 0.829 | O 75% |
| 48 | 9.29 to 9.99 | 1.24 | 0.15 | 0.822 | O 77% |
| 49 | 9.66 to 10.88 | 0.97 | 0.10 | 0.801 | O 86% |
| 50 | 10.08 to 11.42 | 0.98 | 0.08 | 0.788 | O 86% |
| 51 | 10.54 to 12.29 | 0.89 | 0.08 | 0.766 | O 86% |
| 52 | 10.77 to 12.87 | 0.87 | 0.07 | 0.751 | O 84% |
| 53 | 11.06 to 13.35 | 0.86 | 0.05 | 0.735 | O 81% |
| 54 | 11.19 to 13.87 | 0.87 | 0.03 | 0.720 | O 77% |

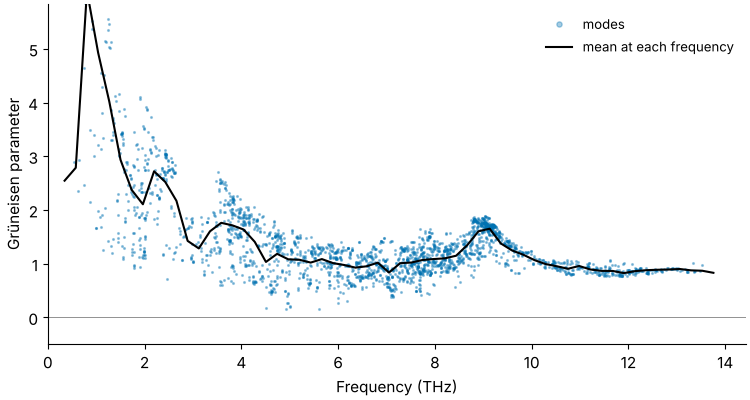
The volume Grüneisen parameters of 2,500 modes of S18 picked at random from the mesh, of which 21 lie outside the plot. A positive one softens as the crystal swells. Modes with a negative one hold 0.0% of the heat capacity at 300 K.

#### Expansion to first order

Warming at a fixed cell builds up a thermal pressure, positive in compression, whose slope with temperature is Σ c·γᵢ/V over the modes, where c is a mode's heat capacity. Letting the cell yield turns that into α = S·Σ c·γ/V. At 300 K, Cv = 2.6913 k per atom and V = 16.059 Å³ per atom, so Cv/V = 2.3138 MPa/K.

| Direction | γ, weighted by heat capacity | Thermal pressure's slope (MPa/K) | α (10⁻⁶/K) |
| --- | --- | --- | --- |
| xx | 1.615 | 3.736 | 28.07 |
| yy | 1.616 | 3.739 | 28.07 |
| zz | 1.119 | 2.589 | 24.54 |
| yz | 0.000 | 0.000 | 0.00 |
| xz | 0.024 | 0.056 | 0.34 |
| xy | 0.000 | 0.000 | 0.00 |

The first three add up to a volume coefficient of 80.7×10⁻⁶/K, and the shears are engineering strains. The tensor's principal values are 24.5, 28.1, 28.1×10⁻⁶/K. Zero-point motion alone swells the static cell by 1.18% in volume. The heat capacity at constant pressure adds T·V·α·C·α, which is 0.0954 k per atom at 300 K.

| T (K) | γ = αBV/Cv | α along a (10⁻⁶/K) | along b | along c | α volume | Volume over the static one (%) | Cp (J/(K mol of atoms)) |
| --- | --- | --- | --- | --- | --- | --- | --- |
| 30 | 3.014 | 3.42 | 3.42 | 9.31 | 16.14 | 1.201 | 2.029 |
| 40 | 2.568 | 5.21 | 5.21 | 11.67 | 22.10 | 1.220 | 3.262 |
| 50 | 2.251 | 7.06 | 7.06 | 13.47 | 27.59 | 1.245 | 4.651 |
| 75 | 1.803 | 11.73 | 11.73 | 16.72 | 40.19 | 1.330 | 8.479 |
| 100 | 1.607 | 15.94 | 15.94 | 18.99 | 50.88 | 1.444 | 12.080 |
| 125 | 1.511 | 19.29 | 19.29 | 20.62 | 59.20 | 1.582 | 15.000 |
| 150 | 1.457 | 21.81 | 21.81 | 21.78 | 65.41 | 1.738 | 17.237 |
| 200 | 1.403 | 25.08 | 25.08 | 23.24 | 73.39 | 2.087 | 20.221 |
| 250 | 1.378 | 26.94 | 26.94 | 24.04 | 77.93 | 2.466 | 22.012 |
| 300 | 1.364 | 28.07 | 28.07 | 24.53 | 80.68 | 2.863 | 23.170 |
| 350 | 1.356 | 28.80 | 28.80 | 24.84 | 82.44 | 3.272 | 23.977 |
| 400 | 1.350 | 29.30 | 29.30 | 25.05 | 83.64 | 3.687 | 24.577 |
| 450 | 1.346 | 29.64 | 29.64 | 25.19 | 84.48 | 4.107 | 25.048 |
| 500 | 1.344 | 29.90 | 29.90 | 25.30 | 85.10 | 4.531 | 25.437 |
| 600 | 1.340 | 30.23 | 30.23 | 25.44 | 85.91 | 5.387 | 26.061 |
| 700 | 1.338 | 30.44 | 30.44 | 25.53 | 86.41 | 6.249 | 26.568 |

Under 30 K the mesh is too coarse for the few modes that count. By 800 K the strain from warming has passed 1.7% in the mean or 3% in one direction, and a theory of first order gives no value.

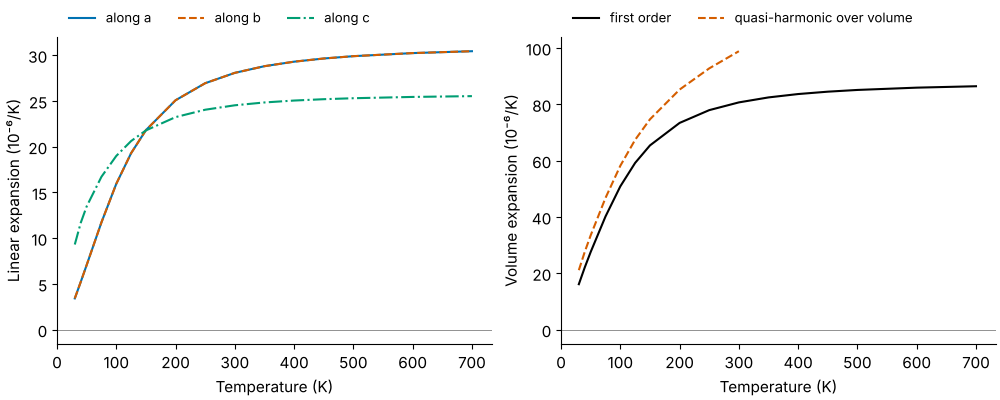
The coefficients of thermal expansion of S18, along the conventional cell's axes to first order (left) and of its volume (right). The first-order curves end before the strain from warming passes 1.7% in the mean or 3% in one direction. The quasi-harmonic curve ends where its least free energy leaves the volumes in the fit, or at 1,000 K.

#### The quasi-harmonic approximation over volume

At each of these volumes the cell's shape and the atoms were relaxed in the static potential, and the phonons were calculated again. Energies are in meV per atom, the static one being measured from the static minimum.

| Change (%) | Volume (Å³/atom) | Static energy | Static pressure (GPa) | Lowest mode (THz) | Mean (THz) | Phonons' free energy at 0 K | 300 K | 600 K | 900 K | In the fit |
| --- | --- | --- | --- | --- | --- | --- | --- | --- | --- | --- |
| −3.5 | 15.497 | 2.59 | 1.537 | 0.29 | 6.965 | 43.21 | 3.16 | −108.16 | −258.54 | yes |
| −2.0 | 15.738 | 0.82 | 0.829 | 0.30 | 6.847 | 42.47 | 1.49 | −111.28 | −263.16 | yes |
| −1.0 | 15.898 | 0.20 | 0.414 | 0.30 | 6.777 | 42.04 | 0.46 | −113.21 | −266.02 | yes |
| 0.0 | 16.059 | 0.00 | 0.000 | 0.29 | 6.699 | 41.56 | −0.68 | −115.35 | −269.19 | yes |
| 1.0 | 16.220 | 0.19 | −0.366 | 0.26 | 6.625 | 41.10 | −1.84 | −117.55 | −272.45 | yes |
| 2.0 | 16.380 | 0.72 | −0.692 | 0.27 | 6.559 | 40.69 | −2.90 | −119.56 | −275.43 | yes |
| 3.5 | 16.621 | 2.07 | −1.060 | 0.19 | 6.482 | 40.21 | −4.33 | −122.29 | −279.49 | yes |
| 5.0 | 16.862 | 3.77 | −1.127 | 0.34i | 6.469 | 40.13 | −4.99 | −123.55 | −281.35 | no |
| 7.0 | 17.183 | 5.81 | −0.905 | 0.37i | 6.518 | 40.44 | −3.89 | −121.16 | −277.54 | no |
| 9.5 | 17.585 | 7.21 | −0.314 | 0.38i | 6.649 | 41.25 | −2.25 | −118.25 | −273.37 | no |

Modes that are imaginary or under 0.1 THz are left out of the sums, and take their entropy with them. So the fit uses the longest run of volumes round the static one in which a real lowest mode keeps a third of its frequency, the share that is left out changes by under 0.05%, the cell relaxed, and the results lie on smooth curves.

The static energy is fitted by a third-order Birch–Murnaghan curve, which gives the calculated pressures within 0.06 GPa, and the phonons' free energy by a parabola, which misses it at 300 K by at most 0.079 meV per atom. Their sum F is least at the equilibrium volume. There B = V·∂²F/∂V², α = (∂s/∂V)/B with s the entropy, and Cp = Cv + T·V·B·α².

| T (K) | Volume (Å³/atom) | B (GPa) | α volume (10⁻⁶/K) | The same to first order | Cp (J/(K mol of atoms)) |
| --- | --- | --- | --- | --- | --- |
| 0 | 16.2426 | 36.6 | 0.0 | 0.0 | 0.000 |
| 50 | 16.2561 | 36.1 | 33.5 | 27.6 | 4.778 |
| 75 | 16.2724 | 35.6 | 46.8 | 40.2 | 8.657 |
| 100 | 16.2937 | 35.1 | 58.2 | 50.9 | 12.288 |
| 125 | 16.3196 | 34.5 | 67.4 | 59.2 | 15.218 |
| 150 | 16.3485 | 33.9 | 74.7 | 65.4 | 17.454 |
| 200 | 16.4143 | 32.7 | 85.2 | 73.4 | 20.429 |
| 250 | 16.4876 | 31.5 | 92.8 | 77.9 | 22.219 |
| 300 | 16.5669 | 30.3 | 98.8 | 80.7 | 23.392 |

By 350 K the least free energy has left the volumes in the fit, and no value is given.

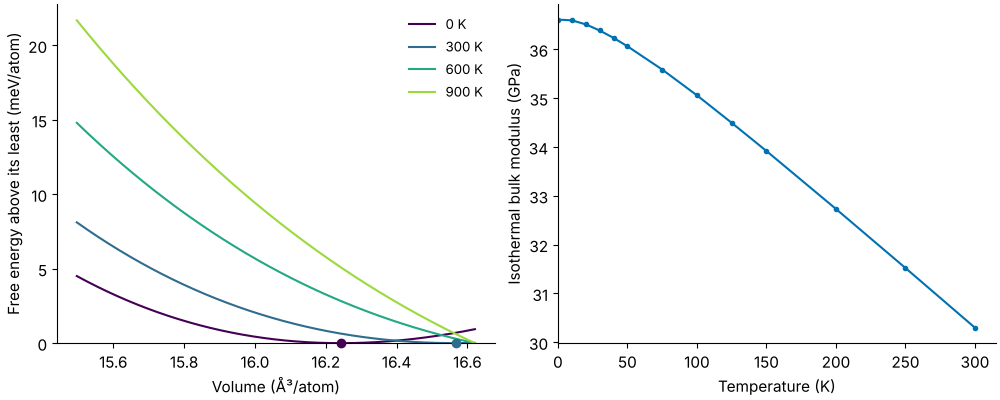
The fitted quasi-harmonic free energy of S18 against volume, each curve measured from its own lowest value, with a dot on each minimum that lies inside the range (left). The bulk modulus is the curvature at the minimum (right).

#### Error bars

The first-order calculation was repeated with a supercell of 936 atoms, a mesh of 12×12×2 and strains of ±1.0%. Its lowest mode is 0.43 THz. At 300 K the two runs give the following.

| Run | α along a (10⁻⁶/K) | along b | along c | α volume | γ = αBV/Cv | Static B (GPa) | Cp (J/(K mol of atoms)) | Entropy (J/(K mol of atoms)) |
| --- | --- | --- | --- | --- | --- | --- | --- | --- |
| Main | 28.07 | 28.07 | 24.53 | 80.68 | 1.36 | 39.12 | 23.17 | 27.90 |
| Repeated | 27.48 | 27.48 | 26.55 | 81.50 | 1.34 | 38.12 | 23.17 | 27.91 |

The fit over volume was repeated without an outer volume.

| Fit | B (GPa) | α volume (10⁻⁶/K) |
| --- | --- | --- |
| All volumes | 30.30 | 98.85 |
| Without the smallest | 30.45 | 96.02 |

The potential was tested against r²SCAN+rVV10 in a cell of 18 atoms of S18, at rest and with every atom moved at random by about 0.06 Å along each axis, one way and then the opposite way. The part of the forces that changes sign is harmonic, and the part that keeps its sign is anharmonic.

| Part | DFT's rms force (eV/Å) | The potential's over DFT's, by least squares | Rms miss |
| --- | --- | --- | --- |
| Harmonic | 0.3600 | 1.00 | 4% |
| Anharmonic | 0.0721 | 0.94 | 7% |

Scaling each set of constants to match DFT gives a further row. The expansion goes as the cubic constants over the square of the harmonic ones, γ as their plain ratio, B as the harmonic ones, and the entropy as −1.5R times their logarithm.

| Value | Source | Arithmetic | Change |
| --- | --- | --- | --- |
| Volume expansion, first order (10⁻⁶/K) | supercell, mesh and strain | 81.50 − 80.68 | 0.82 |
| Volume expansion, first order (10⁻⁶/K) | the two theories | 98.85 − 80.68 | 18.17 |
| Volume expansion, first order (10⁻⁶/K) | the potential against DFT | 80.68 × (1.00²/0.94 − 1) | 5.15 |
| Volume expansion, quasi-harmonic over volume (10⁻⁶/K) | the two theories | 80.68 − 98.85 | −18.17 |
| Volume expansion, quasi-harmonic over volume (10⁻⁶/K) | the fit's range | 96.02 − 98.85 | −2.83 |
| Volume expansion, quasi-harmonic over volume (10⁻⁶/K) | the potential against DFT | 98.85 × (1.00²/0.94 − 1) | 6.31 |
| Grüneisen parameter, αBV/Cv | supercell, mesh and strain | 1.34 − 1.36 | −0.02 |
| Grüneisen parameter, αBV/Cv | the two theories | 18.17 × 0.0169, which is BV/Cv in 10⁶ K | 0.31 |
| Grüneisen parameter, αBV/Cv | the potential against DFT | 1.36 × (1.00/0.94 − 1) | 0.09 |
| Cp (J/(K mol of atoms)) | supercell, mesh and strain | 23.17 − 23.17 | 0.00 |
| Cp (J/(K mol of atoms)) | the expansion's bar | 2 × 18.90/80.68 × 0.79, which is Cp − Cv | 0.37 |
| Vibrational entropy (J/(K mol of atoms)) | supercell, mesh and strain | 27.91 − 27.90 | 0.01 |
| Vibrational entropy (J/(K mol of atoms)) | the potential against DFT | 1.5R × ln 1.00 | 0.00 |
| Static bulk modulus (GPa) | supercell, mesh and strain | 38.12 − 39.12 | −1.00 |
| Static bulk modulus (GPa) | the potential against DFT | 39.12 × (1/1.00 − 1) | 0.00 |
| Bulk modulus, quasi-harmonic over volume (GPa) | the fit's range | 30.45 − 30.30 | 0.15 |
| Bulk modulus, quasi-harmonic over volume (GPa) | the potential against DFT | 30.30 × (1/1.00 − 1) | 0.00 |

A value's bar is the root of the sum of the squares of its changes, and at least one in the last place that is printed.

### The polymorph's values

| At 300 K | Value | Error bar | The bar covers |
| --- | --- | --- | --- |
| Volume expansion, first order (10⁻⁶/K) | 80.7 | ±18.9 | supercell, mesh and strain; the two theories; the potential against DFT |
| Volume expansion, quasi-harmonic over volume (10⁻⁶/K) | 98.8 | ±19.4 | the two theories; the fit's range; the potential against DFT |
| Grüneisen parameter, αBV/Cv | 1.36 | ±0.32 | supercell, mesh and strain; the two theories; the potential against DFT |
| Cp (J/(K mol of atoms)) | 23.17 | ±0.37 | supercell, mesh and strain; the expansion's bar |
| Vibrational entropy (J/(K mol of atoms)) | 27.90 | ±0.01 | supercell, mesh and strain; the potential against DFT |
| Static bulk modulus (GPa) | 39.1 | ±1.0 | supercell, mesh and strain; the potential against DFT |
| Bulk modulus, quasi-harmonic over volume (GPa) | 30.3 | ±0.1 | the fit's range; the potential against DFT |
| Cp (J/(g K)) | 0.705 | ±0.011 | supercell, mesh and strain; the expansion's bar |
| Debye temperature of the hot limit, from the mean square frequency (K) | 453 | not calculated | nothing |

The linear expansion of S18 at 300 K, to first order and in 10⁻⁶/K, is:

| Run | Along a | Along b | Along c | Least principal value | Middle | Greatest |
| --- | --- | --- | --- | --- | --- | --- |
| Main | 28.1 | 28.1 | 24.5 | 24.5 | 28.1 | 28.1 |
| Repeated with other settings | 27.5 | 27.5 | 26.6 | 26.6 | 27.5 | 27.5 |

As a test, six supercells were drawn from the harmonic phonons' own distribution of displacements, with zero-point motion. This is the rms force that the harmonic constants miss in them, as a share of the whole, at the first of 100, 300 and 600 K where it passes 40%. The test's supercell is smaller than the phonons', and has harmonic constants of its own. A large share need not shift an element's mean frequency much.

| T (K) | All atoms of S18 | O | Na | Cs |
| --- | --- | --- | --- | --- |
| 600 | 45% | 45% | 43% | 53% |

No bar covers anharmonicity beyond the quasi-harmonic level or the functional's error. The test against DFT enters only as overall ratios of the forces in a fixed cell, and strains nothing, so the potential's error can be far over these bars, most of all in the bulk modulus. The two runs' linear values differ by over half of their range, so the anisotropy isn't resolved. For these phonons DFT's structure of S18 was relaxed afresh in the learned potential, which changed it by −2.4% in volume and up to 0.85 Å in an atom's place. The phonons are those of the result, which can differ from the search's structure too. In the learned potential S18 doesn't keep DFT's structure (P2_1/m). Relaxed and then shaken, it falls by a further 5.2 meV per atom to a distorted one (P4/nmm), and its phonons are those of that structure. In S18 45% of the rms force at 600 K isn't harmonic, so its values at that temperature and above are rough. No separate long-range electric term is added to the phonons, so the splitting of longitudinal from transverse optical modes is missing at Γ and rough near it. Values above room temperature assume that the phase survives.

Relaxed in the learned potential, S18 has the same structure as S1, with no atom over 0.01 Å from its counterpart. So these values are that one structure's, and can't tell those polymorphs apart.

The route over volume fits a parabola to the phonons' free energy and entropy. On the same volumes, other polynomials give:

| T (K) | Fit | Volume expansion (10⁻⁶/K) | Bulk modulus (GPa) |
| --- | --- | --- | --- |
| 300 | Parabola, as above | 98.8 | 30.3 |
| 300 | Cubic | 71.3 | 39.4 |
| 300 | Quartic | 52.4 | 52.3 |

So these quasi-harmonic values hang on the fit's order, which no bar covers. The higher orders also follow the noise more, so they don't replace the parabola's.

## Thermal conductivity of the lattice of polymorph S18

The phonons here are calculated in the learned interatomic potential that was used for the structure search.

Phonons carry heat in two ways. Each mode travels as a particle until it is scattered, which gives κ = Σ c·v·v·τ/V from its heat capacity c, group velocity v and lifetime τ. Where branches lie closer together than their widths, heat also passes between them like a wave. That second part, the coherence, comes from the terms of the Green–Kubo formula that join two different branches at one wave vector, each weighted by a Lorentzian of their difference in frequency with the sum of their widths. It is negligible in simple crystals, but its share grows with temperature, and it can dominate in large or soft cells. Both need the modes' widths, and so the cubic part of the energy.

### Polymorph S18

The structure (18 atoms in the primitive cell) is at rest in the potential, and its harmonic constants come from a supercell of 2052 atoms.

#### How anharmonic it is

Six supercells were drawn at each temperature from the harmonic phonons' own distribution of displacements, with zero-point motion and without modes under 0.3 THz. The measure is the rms of the force that the harmonic constants miss, over the rms of the whole force. The test's supercell is smaller than the phonons', and has harmonic constants of its own. Perturbation theory is taken here to be rough where that passes 0.4.

| T (K) | All atoms | O | Na | Cs |
| --- | --- | --- | --- | --- |
| 100 | 0.208 | 0.210 | 0.207 | 0.197 |
| 300 | 0.315 | 0.323 | 0.309 | 0.308 |
| 600 | 0.449 | 0.453 | 0.430 | 0.526 |

#### Third-order force constants

Each atom of the primitive cell was moved by ±0.03 Å along each axis, together with each atom within 5.55 Å of it, in a supercell of 180 atoms. That took 28,440 supercells. From the force F on a third atom, Φ = −[F(+,+) − F(+,−) − F(−,+) + F(−,−)]/(4h²), where h is the step. The constants were kept for the 18,858 ordered sets of three atoms, the first in the primitive cell, that all lie within that range of one another. They should not depend on the order of the three, and averaging over the orders changed them by 2.01%. They should also sum to zero over any one atom, since moving the whole crystal costs nothing. The cut-off breaks that rule slightly, and restoring it changed them by 1.36%.

#### Widths

A mode decays into two others, or merges with one, at a rate given by the golden rule, and its width is that rate over 2π. The sum runs over a mesh of 432 wave vectors, of which 56 are distinct, with tetrahedra for the conservation of energy. Natural isotopes add a width that doesn't depend on temperature. Widths here are full widths in THz, and a lifetime is τ = 1/(2π × width). These are the optical modes at Γ. The rule fails for a mode that is wider than its frequency, and overstates the isotopes' width in a flat branch. Modes within 0.005 THz, as those are that symmetry makes equal, share their mean width. No separate long-range electric term is added to the phonons, so the splitting of longitudinal from transverse optical modes is missing at Γ and rough near it.

| Mode | THz | Width at 100 K | 300 K | 600 K | From isotopes | Lifetime at 300 K (ps) |
| --- | --- | --- | --- | --- | --- | --- |
| 4 | 1.09 | 0.0118 | 0.0450 | 0.0931 | 0.0000 | 3.53 |
| 5 | 1.09 | 0.0118 | 0.0450 | 0.0931 | 0.0000 | 3.53 |
| 6 | 1.18 | 0.0058 | 0.0205 | 0.0420 | 0.0000 | 7.76 |
| 7 | 1.18 | 0.0058 | 0.0205 | 0.0420 | 0.0000 | 7.76 |
| 8 | 1.68 | 0.0117 | 0.0485 | 0.1012 | 0.0000 | 3.28 |
| 9 | 1.69 | 0.0107 | 0.0434 | 0.0903 | 0.0000 | 3.67 |
| 10 | 1.79 | 0.0129 | 0.0406 | 0.0818 | 0.0000 | 3.92 |
| 11 | 2.42 | 0.0151 | 0.0723 | 0.1541 | 0.0000 | 2.20 |
| 12 | 2.43 | 0.0185 | 0.0877 | 0.1868 | 0.0000 | 1.82 |
| 13 | 2.50 | 0.0141 | 0.0482 | 0.0983 | 0.0000 | 3.30 |
| 14 | 3.22 | 0.0275 | 0.1521 | 0.3286 | 0.0000 | 1.05 |
| 15 | 3.22 | 0.0352 | 0.1931 | 0.4182 | 0.0000 | 0.824 |
| 16 | 3.71 | 0.0472 | 0.2602 | 0.5574 | 0.0000 | 0.612 |
| 17 | 3.76 | 0.0393 | 0.2246 | 0.4852 | 0.0000 | 0.709 |
| 18 | 3.76 | 0.0393 | 0.2246 | 0.4852 | 0.0000 | 0.709 |
| 19 | 4.11 | 0.0180 | 0.0630 | 0.1291 | 0.0000 | 2.52 |
| 20 | 4.64 | 0.0793 | 0.3933 | 0.8331 | 0.0000 | 0.405 |
| 21 | 5.55 | 0.0278 | 0.0999 | 0.2048 | 0.0000 | 1.59 |
| 22 | 5.71 | 0.0713 | 0.3208 | 0.6730 | 0.0000 | 0.496 |
| 23 | 6.61 | 0.0343 | 0.1361 | 0.2833 | 0.0000 | 1.17 |
| 24 | 6.94 | 0.0837 | 0.2818 | 0.5739 | 0.0005 | 0.564 |
| 25 | 6.95 | 0.0613 | 0.1959 | 0.3963 | 0.0004 | 0.810 |
| 26 | 6.95 | 0.0613 | 0.1959 | 0.3963 | 0.0004 | 0.810 |
| 27 | 6.96 | 0.0889 | 0.3086 | 0.6306 | 0.0004 | 0.515 |
| 28 | 7.18 | 0.0448 | 0.1537 | 0.3151 | 0.0000 | 1.04 |
| 29 | 7.34 | 0.0848 | 0.2285 | 0.4523 | 0.0001 | 0.696 |
| 30 | 7.44 | 0.0591 | 0.1945 | 0.3968 | 0.0000 | 0.818 |
| 31 | 7.44 | 0.0591 | 0.1945 | 0.3968 | 0.0000 | 0.818 |
| 32 | 7.66 | 0.0452 | 0.1352 | 0.2726 | 0.0000 | 1.18 |
| 33 | 7.66 | 0.0452 | 0.1352 | 0.2726 | 0.0000 | 1.18 |
| 34 | 7.86 | 0.0272 | 0.0753 | 0.1501 | 0.0000 | 2.11 |
| 35 | 7.86 | 0.0272 | 0.0753 | 0.1501 | 0.0000 | 2.11 |
| 36 | 8.22 | 0.0865 | 0.2257 | 0.4455 | 0.0002 | 0.704 |
| 37 | 8.22 | 0.0865 | 0.2257 | 0.4455 | 0.0002 | 0.704 |
| 38 | 8.22 | 0.0865 | 0.2257 | 0.4455 | 0.0002 | 0.704 |
| 39 | 8.22 | 0.0865 | 0.2257 | 0.4455 | 0.0002 | 0.704 |
| 40 | 8.46 | 0.1543 | 0.3938 | 0.7751 | 0.0002 | 0.404 |
| 41 | 8.92 | 0.3066 | 0.7714 | 1.5184 | 0.0030 | 0.206 |
| 42 | 8.92 | 0.3066 | 0.7714 | 1.5184 | 0.0030 | 0.206 |
| 43 | 9.02 | 0.2177 | 0.5876 | 1.1702 | 0.0032 | 0.269 |
| 44 | 9.02 | 0.2177 | 0.5876 | 1.1702 | 0.0032 | 0.269 |
| 45 | 9.22 | 0.2287 | 0.5788 | 1.1395 | 0.0030 | 0.274 |
| 46 | 9.22 | 0.2287 | 0.5788 | 1.1395 | 0.0030 | 0.274 |
| 47 | 9.24 | 0.1477 | 0.3762 | 0.7408 | 0.0020 | 0.421 |
| 48 | 9.24 | 0.2642 | 0.6594 | 1.2944 | 0.0020 | 0.241 |
| 49 | 9.64 | 0.1603 | 0.3913 | 0.7656 | 0.0004 | 0.406 |
| 50 | 10.67 | 0.1689 | 0.3944 | 0.7647 | 0.0006 | 0.403 |
| 51 | 11.58 | 0.1968 | 0.4291 | 0.8236 | 0.0005 | 0.370 |
| 52 | 12.27 | 0.2642 | 0.5582 | 1.0650 | 0.0008 | 0.285 |
| 53 | 13.13 | 0.6196 | 1.2612 | 2.3892 | 0.0001 | 0.126 |
| 54 | 13.53 | 0.5415 | 1.0795 | 2.0371 | 0.0001 | 0.147 |

Over the whole mesh at 300 K, with the branches numbered by frequency and the means weighted by heat capacity:

| Branch | Mean THz | Heat capacity (kJ/(m³ K)) | Mean speed (km/s) | Mean width (THz) | Particle conductivity (mW/(m K)) |
| --- | --- | --- | --- | --- | --- |
| 1 | 1.16 | 47.5 | 1.005 | 0.0347 | 119.3 |
| 2 | 1.32 | 47.5 | 1.008 | 0.0305 | 138.1 |
| 3 | 1.73 | 47.3 | 0.822 | 0.0318 | 113.8 |
| 4 | 1.84 | 47.4 | 0.645 | 0.0372 | 58.3 |
| 5 | 2.13 | 47.3 | 0.980 | 0.0511 | 112.4 |
| 6 | 2.36 | 47.2 | 0.766 | 0.0760 | 75.2 |
| 7 | 3.13 | 46.7 | 1.874 | 0.1438 | 152.8 |
| 8 | 3.31 | 46.6 | 1.878 | 0.1609 | 137.8 |
| 9 | 3.53 | 46.5 | 1.971 | 0.1535 | 118.7 |
| 10 | 3.65 | 46.4 | 1.887 | 0.1763 | 101.7 |
| 11 | 3.83 | 46.3 | 1.649 | 0.1866 | 115.6 |
| 12 | 3.96 | 46.2 | 1.510 | 0.1971 | 79.0 |
| 13 | 4.10 | 46.1 | 1.507 | 0.2149 | 63.5 |
| 14 | 4.31 | 45.9 | 1.937 | 0.2025 | 77.8 |
| 15 | 4.57 | 45.7 | 1.641 | 0.2104 | 80.9 |
| 16 | 4.73 | 45.5 | 1.658 | 0.2527 | 68.3 |
| 17 | 4.97 | 45.3 | 1.951 | 0.2135 | 107.0 |
| 18 | 5.17 | 45.1 | 1.898 | 0.2275 | 64.4 |
| 19 | 5.36 | 44.9 | 2.157 | 0.1960 | 75.8 |
| 20 | 5.51 | 44.8 | 1.789 | 0.2289 | 63.0 |
| 21 | 5.91 | 44.4 | 1.344 | 0.1566 | 48.0 |
| 22 | 6.04 | 44.2 | 0.893 | 0.1690 | 18.1 |
| 23 | 6.48 | 43.7 | 1.030 | 0.1394 | 29.6 |
| 24 | 6.61 | 43.5 | 1.105 | 0.1505 | 30.0 |
| 25 | 6.78 | 43.3 | 1.082 | 0.1428 | 32.3 |
| 26 | 6.86 | 43.2 | 1.284 | 0.1341 | 65.8 |
| 27 | 7.08 | 43.0 | 1.336 | 0.1420 | 39.1 |
| 28 | 7.18 | 42.8 | 1.241 | 0.1647 | 28.4 |
| 29 | 7.31 | 42.7 | 1.120 | 0.1495 | 30.1 |
| 30 | 7.51 | 42.4 | 0.873 | 0.1958 | 12.1 |
| 31 | 7.60 | 42.3 | 0.848 | 0.2115 | 11.7 |
| 32 | 7.71 | 42.1 | 0.833 | 0.2245 | 9.1 |
| 33 | 7.79 | 42.0 | 0.838 | 0.2654 | 8.0 |
| 34 | 7.85 | 41.9 | 0.887 | 0.2763 | 9.2 |
| 35 | 8.01 | 41.7 | 0.871 | 0.2655 | 8.7 |
| 36 | 8.14 | 41.6 | 1.080 | 0.2696 | 14.2 |
| 37 | 8.27 | 41.4 | 0.867 | 0.2826 | 8.6 |
| 38 | 8.39 | 41.2 | 0.978 | 0.2921 | 11.2 |
| 39 | 8.53 | 41.0 | 0.711 | 0.3538 | 4.4 |
| 40 | 8.66 | 40.8 | 0.898 | 0.3317 | 9.8 |
| 41 | 8.87 | 40.5 | 0.593 | 0.5054 | 3.9 |
| 42 | 8.93 | 40.4 | 0.496 | 0.5098 | 3.1 |
| 43 | 9.02 | 40.3 | 0.586 | 0.5064 | 2.4 |
| 44 | 9.08 | 40.2 | 0.530 | 0.4632 | 2.6 |
| 45 | 9.16 | 40.1 | 0.386 | 0.4648 | 1.2 |
| 46 | 9.23 | 39.9 | 0.726 | 0.4372 | 5.6 |
| 47 | 9.45 | 39.6 | 1.171 | 0.4240 | 9.3 |
| 48 | 9.68 | 39.3 | 1.106 | 0.4167 | 9.5 |
| 49 | 10.30 | 38.3 | 1.683 | 0.4146 | 17.0 |
| 50 | 10.69 | 37.6 | 1.502 | 0.4602 | 12.3 |
| 51 | 11.32 | 36.6 | 1.952 | 0.5318 | 17.2 |
| 52 | 11.71 | 35.9 | 1.595 | 0.5828 | 11.5 |
| 53 | 12.21 | 35.1 | 1.682 | 0.8117 | 9.9 |
| 54 | 12.59 | 34.4 | 1.990 | 0.9524 | 10.0 |

The heat capacity comes to 2.31 MJ/(m³ K), and the last column to 2.47 W/(m K). The mean mode moves at 1.24 km/s and has a width of 0.26 THz, against a mean spacing between branches of 13.87/54 = 0.26 THz. Weighted by the particle conductivity, the median speed is 2.53 km/s, the median lifetime 1.8 ps and the median mean free path 4.9 nm.

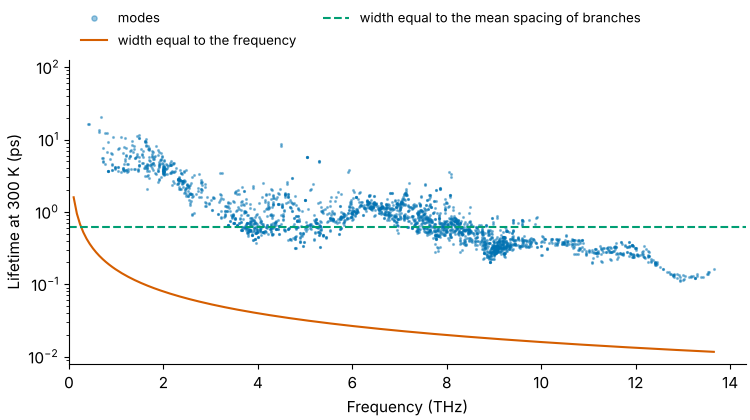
The lifetimes at 300 K of 2,500 modes of S18, picked at random from the mesh's distinct wave vectors. Modes below the dashed line overlap their neighbours, as do some above it where branches crowd. Below the solid line a mode would hardly oscillate, and none of those drawn lies there.

#### The conductivity

Conductivities are in W/(m K). x, y and z are the Cartesian axes in which the conventional cell's unit vectors are a = (0.999, 0.000, 0.049), b = (0.000, 1.000, 0.000), c = (−0.049, 0.000, 0.999).

| T (K) | xx | yy | zz | yz | xz | xy | Mean as particles | Mean between branches | Mean in total | Width ÷ frequency, capped at 100%, mean by heat capacity |
| --- | --- | --- | --- | --- | --- | --- | --- | --- | --- | --- |
| 50 | 19.201 | 19.242 | 2.135 | −0.004 | 0.833 | 0.000 | 13.422 | 0.104 | 13.526 | 0.3% |
| 100 | 10.779 | 10.803 | 1.014 | −0.002 | 0.477 | 0.000 | 7.295 | 0.238 | 7.532 | 1.0% |
| 150 | 7.458 | 7.474 | 0.796 | −0.002 | 0.325 | 0.000 | 4.885 | 0.358 | 5.243 | 1.7% |
| 200 | 5.798 | 5.810 | 0.730 | −0.001 | 0.247 | 0.000 | 3.679 | 0.434 | 4.113 | 2.5% |
| 300 | 4.124 | 4.132 | 0.689 | −0.001 | 0.168 | 0.000 | 2.468 | 0.514 | 2.982 | 3.8% |
| 400 | 3.272 | 3.278 | 0.678 | −0.001 | 0.127 | 0.000 | 1.856 | 0.553 | 2.409 | 5.2% |
| 500 | 2.753 | 2.758 | 0.674 | 0.000 | 0.101 | 0.000 | 1.488 | 0.574 | 2.062 | 6.5% |
| 600 | 2.401 | 2.405 | 0.674 | 0.000 | 0.084 | 0.000 | 1.241 | 0.586 | 1.827 | 7.8% |
| 750 | 2.043 | 2.047 | 0.673 | 0.000 | 0.067 | 0.000 | 0.994 | 0.594 | 1.588 | 9.8% |
| 900 | 1.799 | 1.802 | 0.670 | 0.000 | 0.055 | 0.000 | 0.828 | 0.595 | 1.424 | 11.8% |

At 300 K the principal values are 0.681, 4.13 and 4.13, and the terms between branches give 17% of the mean. From 300 to 600 K the mean goes as T to the power −0.71, where particles with a classical heat capacity would give −1. The value at 50 K hangs on few modes, and is the least sure.

With the heat capacity C, the mean conductivity gives the diffusivity κ/C, which sets how fast a change of temperature spreads, and the effusivity √(κC), which sets how much heat a surface takes up.

| T (K) | κ (W/(m K)) | C (MJ/(m³ K)) | Diffusivity (mm²/s) | Effusivity (W √s/(m² K)) |
| --- | --- | --- | --- | --- |
| 100 | 7.53 | 1.24 | 6.08 | 3050 |
| 300 | 2.98 | 2.31 | 1.29 | 2630 |
| 600 | 1.83 | 2.51 | 0.729 | 2140 |

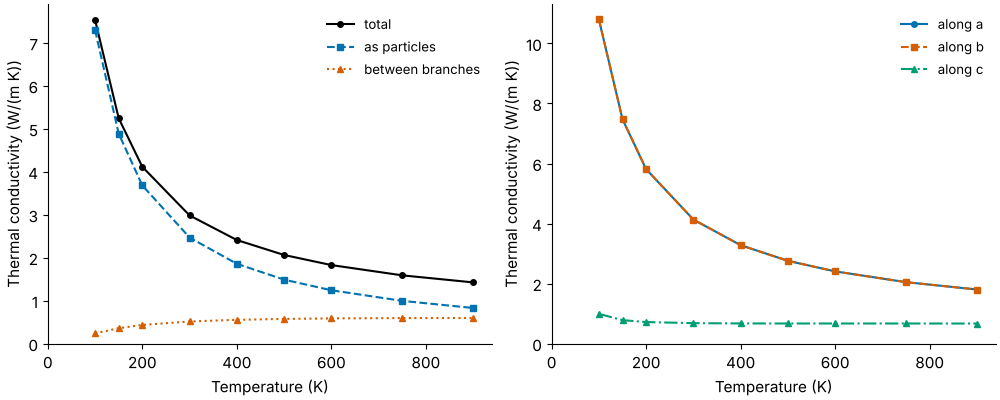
The lattice's thermal conductivity of S18, from the first run (on a mesh, with Lorentzian lines), as the mean over directions with its two parts (left), and in total along the conventional cell's axes (right).

#### Which phonons carry it

| Frequency (THz) | Particle conductivity at 300 K (mW/(m K)) |
| --- | --- |
| 0.00 to 0.68 | 81.6 |
| 0.68 to 1.37 | 271.6 |
| 1.37 to 2.05 | 326.6 |
| 2.05 to 2.73 | 188.6 |
| 2.73 to 3.41 | 220.0 |
| 3.41 to 4.10 | 213.1 |
| 4.10 to 4.78 | 326.1 |
| 4.78 to 5.46 | 174.7 |
| 5.46 to 6.15 | 183.0 |
| 6.15 to 6.83 | 119.1 |
| 6.83 to 7.51 | 137.9 |
| 7.51 to 8.19 | 66.7 |
| 8.19 to 8.88 | 40.5 |
| 8.88 to 9.56 | 28.1 |
| 9.56 to 10.24 | 20.6 |
| 10.24 to 10.93 | 19.8 |
| 10.93 to 11.61 | 22.9 |
| 11.61 to 12.29 | 16.7 |
| 12.29 to 12.97 | 7.5 |
| 12.97 to 13.66 | 2.6 |

| Mean free path up to (nm) | Share of the particle conductivity |
| --- | --- |
| 0.24 | 0.3% |
| 0.48 | 1.9% |
| 0.96 | 8.0% |
| 1.9 | 20.1% |
| 3.9 | 40.2% |
| 7.7 | 65.0% |
| 15 | 84.5% |
| 31 | 95.6% |
| 62 | 99.1% |

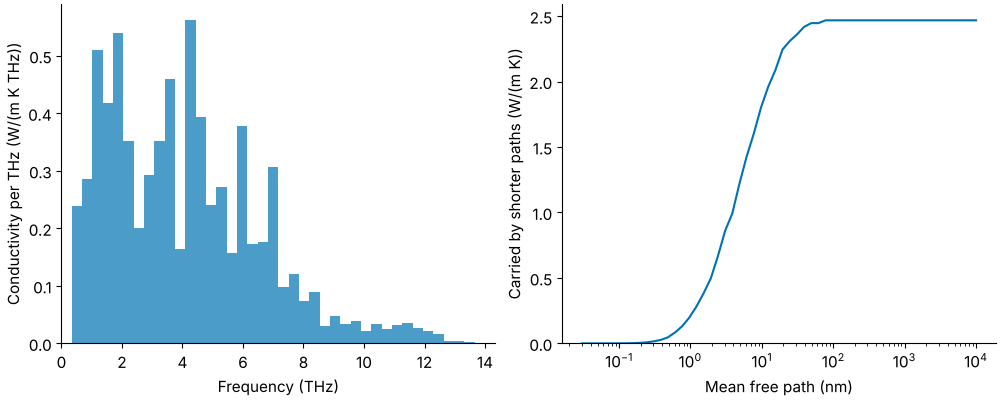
Which phonons of S18 carry the particle part of the conductivity at 300 K, by frequency (left) and accumulated over mean free path (right). Half of it comes from under 3.8 THz, and half from paths shorter than 4.9 nm.

Walls a distance L apart add a rate of about v/L to each mode. This is the mean conductivity with them, taking the terms between branches as unchanged, beside that of an isotopically pure crystal.

| T (K) | Large crystal | L = 10 nm | L = 30 nm | L = 100 nm | L = 1,000 nm | No isotopes |
| --- | --- | --- | --- | --- | --- | --- |
| 100 | 7.53 | 2.62 | 4.22 | 5.83 | 7.27 | 7.53 |
| 300 | 2.98 | 2.10 | 2.53 | 2.81 | 2.96 | 2.98 |
| 600 | 1.83 | 1.54 | 1.70 | 1.78 | 1.82 | 1.83 |

#### Convergence

At 300 K, as means over directions in W/(m K):

| Run | Wave vectors | Range of the constants (Å) | As particles | Between branches | Total |
| --- | --- | --- | --- | --- | --- |
| Main | 432 | 5.55 | 2.468 | 0.514 | 2.982 |
| Coarser mesh | 162 | 5.55 | 2.480 | 0.468 | 2.948 |
| Coarser mesh and shorter range | 162 | 4.55 | 2.517 | 0.468 | 2.985 |

The bar below also uses the test against r²SCAN+rVV10 that was made for the thermal expansion, in which the potential's harmonic forces were 1.00 times DFT's, and its anharmonic ones 0.94 times.

The runs' differences give an error bar on the mean at 300 K. Where the finer mesh gives more, what a mesh misses is taken to go as its spacing. The particle part goes as the harmonic constants to the power 3.5, over the square of the cubic ones, and the coherence roughly as the root of the harmonic ones. Scaling each set to match DFT's forces gives the last two rows.

| Source | Arithmetic | Change (W/(m K)) |
| --- | --- | --- |
| Mesh, carried on to an endless one | (2.982 − 2.948)/(∛(432/162) − 1) | 0.088 |
| Range of the constants | 2.985 − 2.948 | 0.037 |
| The potential against DFT, in the particle part | 2.468 × (0.94²/1.00^3.5 − 1) | −0.287 |
| The potential against DFT, in the coherence | 0.514 × (1/√1.00 − 1) | 0.000 |

The root of the sum of their squares is 0.302 W/(m K).

A finite mesh misses the longest sound waves, and relaxation times treat collisions that keep the crystal momentum as if they resisted the flow. Both tend to make the value too low, and leaving out four-phonon scattering and defects makes it too high.

### The polymorph's values

At 300 K the mean is 3.0 ± 0.3 W/(m K). That bar is the mean's alone, and covers the mesh and the range of the third-order constants, and the potential's difference from DFT. It doesn't cover the harmonic supercell's size, four-phonon scattering, the shift of frequencies with temperature or defects, which may matter more.

At 300 K S18 conducts 4.13, 4.13 and 0.681 W/(m K) along its conventional axes a, b and c. Half of its particle part comes from mean free paths under 4.9 nm, and grains of 30 nm would bring the mean down to 2.53 W/(m K).

A screw axis or glide plane pairs bands on the zone's faces. Where the mesh has points there, their heat can be counted as coherence, so that share may be too high and the particle part too low. The total is hardly affected, but the figures for grains and free paths rest on the particle part. For these phonons DFT's structure of S18 was relaxed afresh in the learned potential, which changed it by −2.4% in volume and up to 0.85 Å in an atom's place. The phonons are those of the result, which can differ from the search's structure too. In the learned potential S18 doesn't keep DFT's structure (P2_1/m). Relaxed and then shaken, it falls by a further 5.2 meV per atom to a distorted one (P4/nmm), and its phonons are those of that structure. In S18 45% of the rms force at 600 K isn't harmonic, so its values at that temperature and above are rough. No separate long-range electric term is added to the phonons, so the splitting of longitudinal from transverse optical modes is missing at Γ and rough near it. The values are for a perfect crystal, and assume that the phase survives at each temperature.

Relaxed in the learned potential, S18 has the same structure as S1, with no atom over 0.01 Å from its counterpart. So these values are that one structure's, and can't tell those polymorphs apart.



Further known sources of error: the mesh of k-points or wave vectors.

## Powder patterns and thermal motion of polymorph S18

DFT here is VASP in r²SCAN+rVV10.

The phonons here are calculated in the learned interatomic potential that was used for the structure search.

A powder pattern is how a laboratory would recognise the phase. The lines' places follow from the cell by Bragg's law, λ = 2d sin θ, and their strengths from the structure factor F = Σ f·exp(−2π² g·U·g)·exp(2πi g·r), summed over the atoms. Here g is the reciprocal vector of length 1/d, r an atom's place, U its tensor of mean square displacements, and f its scattering strength. For X-rays f starts at the atomic number and falls with sin θ/λ, and for neutrons it's a fixed length, which doesn't grow with the atomic number. Both come from standard tables for neutral, natural atoms. The wavelength is set to λ = 1.5406 Å (copper Kα₁) throughout.

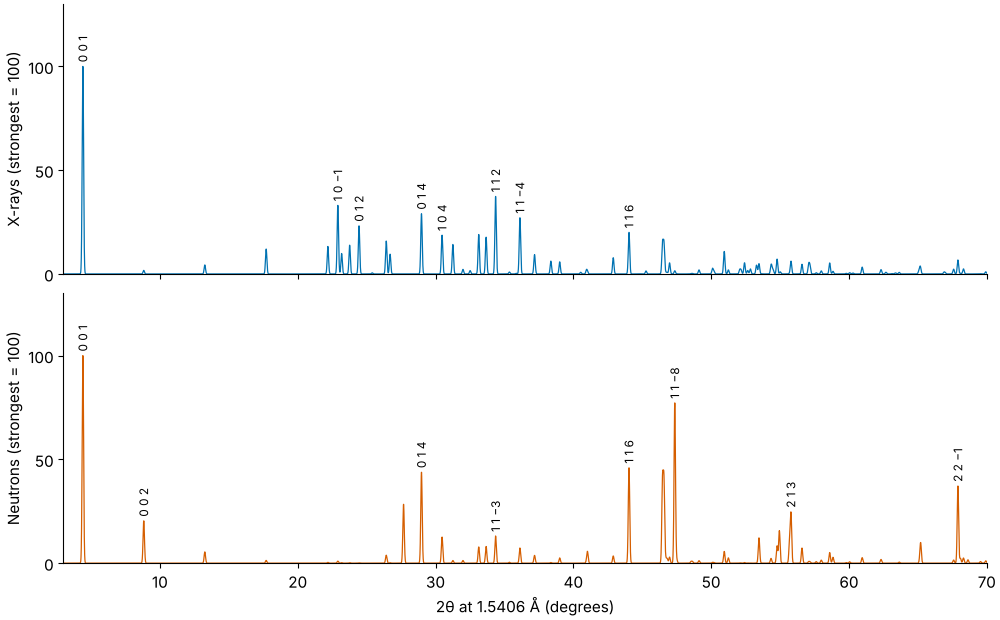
The calculated powder pattern of S18, for X-rays (top) and neutrons (bottom). Lines are given a full width of 0.12°, and some strong peaks are labelled, in the conventional cell of S18, by the reflection that adds the most at their top.

### Polymorph S18

DFT's static cell, in P2_1/m, has a = 3.857, b = 3.866 and c = 19.946 Å, with α = 90.0°, β = 95.5° and γ = 90.0°. The thermal strain comes from the learned potential's phonons in twelve strained cells. To first order it is the elastic compliance times Σ E·γ/V, where E is a mode's energy with its zero-point part, γ its Grüneisen tensor and V the volume. At 300 K that gives 1.03%, 1.03% and 0.81% along a, b and c. The cell then has a = 3.897, b = 3.905 and c = 20.109 Å, with α = 90.0°, β = 95.5° and γ = 90.0°, which is 2.9% larger in volume. The fractional coordinates are left as DFT's.

#### Thermal motion

An atom of mass m has U = Σ E·e·e*/(m·ω²), averaged over the mesh's wave vectors and summed over the branches, where E is a mode's energy with its zero-point part and e the atom's part of its eigenvector. These come from the learned potential's harmonic phonons, on a mesh of 16×16×4. A finite mesh misses a little of the longest waves' motion. At 300 K the distinct sites have the following, in Å², with B = 8π²U for the mean.

| Element and Wyckoff letter | x | y | z | Least U | Middle | Greatest | Mean U | B |
| --- | --- | --- | --- | --- | --- | --- | --- | --- |
| O e | 0.2154 | 0.7500 | 0.4311 | 0.0086 | 0.0087 | 0.0096 | 0.0090 | 0.71 |
| O e | 0.0791 | 0.7500 | 0.1584 | 0.0123 | 0.0124 | 0.0134 | 0.0127 | 1.00 |
| O e | 0.6464 | 0.2500 | 0.2933 | 0.0087 | 0.0088 | 0.0104 | 0.0093 | 0.73 |
| Na e | 0.1808 | 0.2500 | 0.3622 | 0.0120 | 0.0120 | 0.0131 | 0.0123 | 0.97 |
| Na e | 0.2499 | 0.2500 | 0.4999 | 0.0119 | 0.0119 | 0.0129 | 0.0122 | 0.96 |
| Na e | 0.6806 | 0.7500 | 0.3622 | 0.0120 | 0.0120 | 0.0131 | 0.0123 | 0.98 |
| Na e | 0.1126 | 0.2500 | 0.2253 | 0.0108 | 0.0128 | 0.0138 | 0.0125 | 0.99 |
| Na e | 0.6122 | 0.7500 | 0.2254 | 0.0109 | 0.0127 | 0.0138 | 0.0125 | 0.98 |
| Cs e | 0.5479 | 0.2500 | 0.0899 | 0.0124 | 0.0252 | 0.0254 | 0.0210 | 1.66 |

| T (K) | Mean U of O | Mean U of Na | Mean U of Cs |
| --- | --- | --- | --- |
| 0 | 0.0041 | 0.0040 | 0.0023 |
| 100 | 0.0052 | 0.0055 | 0.0073 |
| 200 | 0.0075 | 0.0087 | 0.0141 |
| 300 | 0.0103 | 0.0124 | 0.0210 |
| 400 | 0.0133 | 0.0162 | 0.0280 |
| 600 | 0.0194 | 0.0239 | 0.0419 |
| 900 | 0.0288 | 0.0356 | 0.0628 |

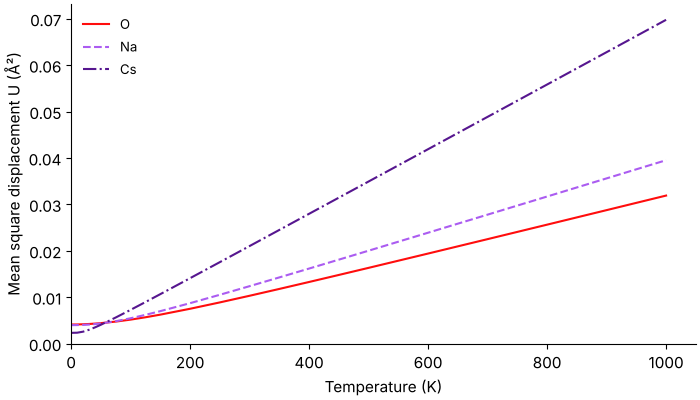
The harmonic mean square displacement along one direction in S18, averaged over directions and over each element's atoms. What remains at 0 K is zero-point motion.

#### The strongest X-ray line, worked through

For 0 0 1, d = 20.0151 Å, so 2θ = 4.41° and sin θ/λ = 0.0250 per Å. Each element's sum is over its atoms in the calculated cell of 18, and holds their phases and thermal factors.

| Element | f (electrons) | Sum, real part | Imaginary part |
| --- | --- | --- | --- |
| O | 7.95 | −1.263 | 0.000 |
| Na | 10.88 | −3.972 | 0.000 |
| Cs | 54.59 | 1.688 | 0.000 |

Adding f times each sum gives |F| = 38.9 electrons. The line's strength is |F|² times the number of equivalent reflections, 2, times the Lorentz and polarisation factor (1 + cos²2θ)/(sin²θ·cos θ) = 1347.3. Neutrons have the same form without the factor 1 + cos²2θ.

#### Lines

From 2θ = 3.1° to 70°, 100 distinct reflections reach 1% of the strongest for X-rays or for neutrons. Reflections that overlap are listed apart.

| h k l | d (Å) | 2θ (°) | Equivalents | X-ray F (electrons) | X-ray strength (strongest = 100) | Neutron F (fm) | Neutron strength (strongest = 100) |
| --- | --- | --- | --- | --- | --- | --- | --- |
| 0 0 1 | 20.0151 | 4.41 | 2 | 38.9 | 100.0 | 12.6 | 100.0 |
| 0 0 2 | 10.0076 | 8.83 | 2 | 10.2 | 1.7 | 11.4 | 20.4 |
| 0 0 3 | 6.6717 | 13.26 | 2 | 24.5 | 4.3 | 8.8 | 5.4 |
| 0 0 4 | 5.0038 | 17.71 | 2 | 54.8 | 12.0 | 5.7 | 1.3 |
| 0 0 5 | 4.0030 | 22.19 | 2 | 72.7 | 13.2 | 3.8 | 0.4 |
| 1 0 0 | 3.8788 | 22.91 | 2 | 83.5 | 16.3 | 4.5 | 0.5 |
| 1 0 −1 | 3.8784 | 22.91 | 2 | 84.4 | 16.7 | 4.5 | 0.5 |
| 0 1 1 | 3.8330 | 23.19 | 4 | 46.4 | 9.8 | 2.3 | 0.2 |
| 1 0 1 | 3.7412 | 23.76 | 2 | 55.3 | 6.6 | 2.2 | 0.1 |
| 1 0 −2 | 3.7401 | 23.77 | 2 | 57.8 | 7.3 | 2.5 | 0.1 |
| 0 1 2 | 3.6381 | 24.45 | 4 | 75.3 | 23.2 | 1.8 | 0.1 |
| 0 1 3 | 3.3704 | 26.42 | 4 | 67.5 | 15.9 | 10.2 | 3.8 |
| 0 0 6 | 3.3359 | 26.70 | 2 | 74.9 | 9.5 | 3.4 | 0.2 |
| 1 0 3 | 3.2212 | 27.67 | 2 | 0.4 | 0.0 | 29.1 | 14.2 |
| 1 0 −4 | 3.2194 | 27.69 | 2 | 2.6 | 0.0 | 29.4 | 14.5 |
| 0 1 4 | 3.0786 | 28.98 | 4 | 100.8 | 29.0 | 37.7 | 43.8 |
| 1 0 4 | 2.9319 | 30.46 | 2 | 86.8 | 9.7 | 21.4 | 6.4 |
| 1 0 −5 | 2.9302 | 30.48 | 2 | 85.2 | 9.3 | 21.3 | 6.3 |
| 0 0 7 | 2.8593 | 31.26 | 2 | 108.2 | 14.2 | 9.7 | 1.3 |
| 0 1 5 | 2.7954 | 31.99 | 4 | 30.8 | 2.2 | 7.0 | 1.3 |
| 1 1 1 | 2.7016 | 33.13 | 4 | 67.5 | 9.8 | 12.9 | 4.0 |
| 1 1 −2 | 2.7012 | 33.14 | 4 | 65.7 | 9.2 | 12.7 | 3.8 |
| 1 0 5 | 2.6605 | 33.66 | 2 | 93.3 | 9.0 | 18.7 | 4.1 |
| 1 0 −6 | 2.6590 | 33.68 | 2 | 93.5 | 9.0 | 18.8 | 4.1 |
| 1 1 2 | 2.6084 | 34.35 | 4 | 97.5 | 18.8 | 17.2 | 6.6 |
| 1 1 −3 | 2.6077 | 34.36 | 4 | 97.2 | 18.7 | 17.1 | 6.5 |
| 1 1 3 | 2.4849 | 36.12 | 4 | 87.0 | 13.4 | 13.3 | 3.6 |
| 1 1 −4 | 2.4842 | 36.13 | 4 | 88.3 | 13.8 | 13.5 | 3.7 |
| 1 0 6 | 2.4167 | 37.17 | 2 | 74.7 | 4.6 | 13.9 | 1.9 |
| 1 0 −7 | 2.4154 | 37.19 | 2 | 76.6 | 4.9 | 14.2 | 1.9 |
| 1 1 4 | 2.3447 | 38.36 | 4 | 43.6 | 3.0 | 2.7 | 0.1 |
| 1 1 −5 | 2.3438 | 38.37 | 4 | 46.1 | 3.3 | 3.0 | 0.2 |
| 0 1 7 | 2.3070 | 39.01 | 4 | 62.4 | 5.8 | 11.9 | 2.5 |
| 1 0 −8 | 2.2013 | 40.97 | 2 | 38.9 | 1.0 | 6.6 | 0.4 |
| 1 1 5 | 2.1987 | 41.02 | 4 | 18.6 | 0.5 | 13.2 | 2.8 |
| 1 1 −6 | 2.1979 | 41.03 | 4 | 15.9 | 0.3 | 12.9 | 2.7 |
| 0 1 8 | 2.1067 | 42.90 | 4 | 80.4 | 7.8 | 15.2 | 3.5 |
| 1 1 6 | 2.0550 | 44.03 | 4 | 95.7 | 10.5 | 40.6 | 23.6 |
| 1 1 −7 | 2.0542 | 44.05 | 4 | 93.2 | 9.9 | 40.2 | 23.1 |
| 0 0 10 | 2.0015 | 45.27 | 2 | 51.9 | 1.4 | 1.4 | 0.0 |
| 0 2 0 | 1.9527 | 46.47 | 2 | 168.5 | 14.3 | 76.7 | 38.4 |
| 2 0 −1 | 1.9485 | 46.57 | 2 | 168.3 | 14.2 | 76.7 | 38.2 |
| 0 2 1 | 1.9434 | 46.70 | 4 | 25.8 | 0.7 | 12.6 | 2.1 |
| 2 0 0 | 1.9394 | 46.80 | 2 | 24.6 | 0.3 | 12.7 | 1.0 |
| 2 0 −2 | 1.9392 | 46.81 | 2 | 27.0 | 0.4 | 12.6 | 1.0 |
| 0 1 9 | 1.9325 | 46.98 | 4 | 73.6 | 5.3 | 15.1 | 2.9 |
| 1 1 7 | 1.9184 | 47.35 | 4 | 27.5 | 0.7 | 55.4 | 38.7 |
| 1 1 −8 | 1.9176 | 47.37 | 4 | 28.4 | 0.8 | 55.5 | 38.9 |
| 0 2 2 | 1.9165 | 47.40 | 4 | 7.4 | 0.1 | 11.0 | 1.5 |
| 1 0 9 | 1.8538 | 49.11 | 2 | 48.2 | 1.0 | 10.3 | 0.6 |
| 0 0 11 | 1.8196 | 50.09 | 2 | 60.0 | 1.5 | 4.0 | 0.1 |
| 0 2 4 | 1.8191 | 50.11 | 4 | 36.4 | 1.1 | 4.9 | 0.3 |
| 1 1 8 | 1.7913 | 50.94 | 4 | 81.8 | 5.5 | 16.0 | 2.8 |
| 1 1 −9 | 1.7906 | 50.96 | 4 | 82.6 | 5.6 | 16.2 | 2.9 |
| 0 1 10 | 1.7812 | 51.25 | 4 | 49.0 | 1.9 | 15.1 | 2.5 |
| 0 2 5 | 1.7550 | 52.07 | 4 | 49.8 | 1.9 | 3.0 | 0.1 |
| 1 2 0 | 1.7441 | 52.42 | 4 | 58.9 | 2.7 | 3.7 | 0.1 |
| 1 2 −1 | 1.7441 | 52.42 | 4 | 59.5 | 2.7 | 3.8 | 0.2 |
| 1 2 1 | 1.7311 | 52.85 | 4 | 39.0 | 1.1 | 1.6 | 0.0 |
| 1 2 −2 | 1.7309 | 52.85 | 4 | 40.8 | 1.3 | 1.8 | 0.0 |
| 2 1 1 | 1.7178 | 53.29 | 4 | 54.5 | 2.2 | 1.3 | 0.0 |
| 2 1 −3 | 1.7175 | 53.30 | 4 | 52.7 | 2.1 | 1.1 | 0.0 |
| 1 0 10 | 1.7127 | 53.46 | 2 | 83.9 | 2.6 | 35.0 | 6.3 |
| 1 0 −11 | 1.7119 | 53.48 | 2 | 83.4 | 2.6 | 34.9 | 6.3 |
| 2 1 2 | 1.6871 | 54.33 | 4 | 49.2 | 1.7 | 10.7 | 1.2 |
| 2 1 −4 | 1.6866 | 54.35 | 4 | 50.1 | 1.8 | 10.5 | 1.1 |
| 0 2 6 | 1.6852 | 54.40 | 4 | 52.9 | 2.0 | 2.7 | 0.1 |
| 2 0 −7 | 1.6821 | 54.51 | 2 | 53.9 | 1.0 | 2.9 | 0.0 |
| 1 1 9 | 1.6747 | 54.77 | 4 | 71.8 | 3.6 | 20.6 | 4.2 |
| 1 1 −10 | 1.6740 | 54.79 | 4 | 73.5 | 3.8 | 20.8 | 4.3 |
| 1 2 3 | 1.6698 | 54.94 | 4 | 3.9 | 0.0 | 27.9 | 7.7 |
| 1 2 −4 | 1.6696 | 54.95 | 4 | 1.8 | 0.0 | 28.2 | 7.9 |
| 0 0 12 | 1.6679 | 55.01 | 2 | 54.2 | 1.0 | 6.9 | 0.2 |
| 0 1 11 | 1.6493 | 55.68 | 4 | 17.8 | 0.2 | 31.4 | 9.5 |
| 2 1 3 | 1.6467 | 55.78 | 4 | 66.9 | 3.0 | 35.0 | 11.8 |
| 2 1 −5 | 1.6462 | 55.80 | 4 | 70.1 | 3.3 | 35.5 | 12.1 |
| 1 2 4 | 1.6252 | 56.58 | 4 | 60.8 | 2.4 | 19.8 | 3.7 |
| 1 2 −5 | 1.6249 | 56.60 | 4 | 59.7 | 2.3 | 19.7 | 3.6 |
| 0 2 7 | 1.6125 | 57.07 | 4 | 81.7 | 4.2 | 8.3 | 0.6 |
| 2 0 6 | 1.6106 | 57.15 | 2 | 79.8 | 2.0 | 8.1 | 0.3 |
| 2 0 −8 | 1.6097 | 57.18 | 2 | 83.4 | 2.2 | 8.6 | 0.3 |
| 1 2 5 | 1.5742 | 58.59 | 4 | 66.8 | 2.7 | 17.0 | 2.6 |
| 1 2 −6 | 1.5739 | 58.61 | 4 | 67.0 | 2.7 | 17.0 | 2.6 |
| 1 1 10 | 1.5685 | 58.83 | 4 | 31.9 | 0.6 | 12.6 | 1.4 |
| 1 1 −11 | 1.5679 | 58.85 | 4 | 34.3 | 0.7 | 13.0 | 1.5 |
| 1 2 6 | 1.5188 | 60.95 | 4 | 54.5 | 1.6 | 12.5 | 1.3 |
| 1 2 −7 | 1.5185 | 60.97 | 4 | 55.8 | 1.7 | 12.7 | 1.4 |
| 2 1 6 | 1.4889 | 62.31 | 4 | 47.1 | 1.2 | 10.9 | 1.0 |
| 2 1 −8 | 1.4883 | 62.34 | 4 | 44.4 | 1.0 | 10.5 | 0.9 |
| 0 1 13 | 1.4323 | 65.07 | 4 | 49.9 | 1.2 | 1.3 | 0.0 |
| 2 1 7 | 1.4308 | 65.15 | 4 | 59.9 | 1.7 | 13.6 | 1.4 |
| 2 1 −9 | 1.4301 | 65.18 | 4 | 59.7 | 1.7 | 13.6 | 1.4 |
| 0 0 14 | 1.4297 | 65.20 | 2 | 51.6 | 0.6 | 45.3 | 7.8 |
| 1 1 12 | 1.3851 | 67.58 | 4 | 52.4 | 1.2 | 10.4 | 0.8 |
| 1 1 −13 | 1.3846 | 67.61 | 4 | 51.3 | 1.1 | 10.2 | 0.8 |
| 2 2 −1 | 1.3793 | 67.90 | 4 | 124.6 | 6.7 | 71.8 | 37.2 |
| 2 2 0 | 1.3760 | 68.08 | 4 | 19.4 | 0.2 | 12.6 | 1.1 |
| 2 2 −2 | 1.3759 | 68.09 | 4 | 21.2 | 0.2 | 12.6 | 1.1 |
| 2 1 8 | 1.3724 | 68.29 | 4 | 54.3 | 1.3 | 13.4 | 1.3 |
| 2 1 −10 | 1.3718 | 68.32 | 4 | 56.6 | 1.4 | 13.8 | 1.4 |

### Limits

As a test, six supercells were drawn from the harmonic phonons' own distribution of displacements, with zero-point motion. This is the rms force that the harmonic constants miss in them, as a share of the whole, at the first of 100, 300 and 600 K where it passes 40%. The test's supercell is smaller than the phonons', and has harmonic constants of its own. A large share need not shift an element's mean frequency much.

| T (K) | All atoms of S18 | O | Na | Cs |
| --- | --- | --- | --- | --- |
| 600 | 45% | 45% | 43% | 53% |

Texture, absorption, anomalous scattering and diffuse scattering are left out. The peaks' angles have no error bar, since the learned potential's relaxed structure is too far from DFT's for their lines to be compared. For these phonons DFT's structure of S18 was relaxed afresh in the learned potential, which changed it by −2.4% in volume and up to 0.85 Å in an atom's place. Only the thermal motion and expansion come from the result, which can differ from the search's structure too. In the learned potential S18 doesn't keep DFT's structure (P2_1/m). Relaxed and then shaken, it falls by a further 5.2 meV per atom to a distorted one (P4/nmm), and its phonons are those of that structure. In S18 45% of the rms force at 600 K isn't harmonic, so its values at that temperature and above are rough. No separate long-range electric term is added to the phonons, so the splitting of longitudinal from transverse optical modes is missing at Γ and rough near it.

Relaxed in the learned potential, S18 has the same structure as S1, with no atom over 0.01 Å from its counterpart. So the thermal motion and expansion here are that one structure's, and can't tell those polymorphs apart.

## Molecular dynamics of CsNa5O3, polymorph S18

Classical molecular dynamics in a learned interatomic potential, by velocity Verlet with stochastic rescaling of the velocities and of the cell, which sample the constant-temperature, constant-pressure ensemble. It asks whether the structure survives heat, where it melts, and how its atoms move. The nuclei are classical, which overstates the heat capacity and the expansion of light or stiffly bound atoms near room temperature, and understates their motion. The potential has no explicit electrons. The runs last tens of picoseconds in small boxes, so surviving them shows that nothing happens quickly, and says nothing of slow decomposition.

### The box

Relaxed again in the learned potential, the cell has 18 atoms, with a = 3.873, b = 3.881 and c = 19.996 Å, α = 90.0°, β = 95.5° and γ = 90.0°. Its volume is 16.620 Å³ per atom, 1.1% more than in r²SCAN+rVV10. This is the smallest cell with its shortest edges, and all directions below refer to it.

| Atom | Element | x | y | z |
| --- | --- | --- | --- | --- |
| 1 | O | 0.2157 | 0.7500 | 0.9309 |
| 2 | O | 0.7843 | 0.2500 | 0.0691 |
| 3 | O | 0.0792 | 0.7500 | 0.6563 |
| 4 | O | 0.6469 | 0.2500 | 0.7925 |
| 5 | O | 0.3531 | 0.7500 | 0.2075 |
| 6 | O | 0.9208 | 0.2500 | 0.3437 |
| 7 | Na | 0.1814 | 0.2500 | 0.8618 |
| 8 | Na | 0.8186 | 0.7500 | 0.1382 |
| 9 | Na | 0.2500 | 0.2500 | 0.0000 |
| 10 | Na | 0.7500 | 0.7500 | 1.0000 |
| 11 | Na | 0.6814 | 0.7500 | 0.8617 |
| 12 | Na | 0.1130 | 0.2500 | 0.7243 |
| 13 | Na | 0.6131 | 0.7500 | 0.7243 |
| 14 | Na | 0.3186 | 0.2500 | 0.1383 |
| 15 | Na | 0.3869 | 0.2500 | 0.2757 |
| 16 | Na | 0.8870 | 0.7500 | 0.2757 |
| 17 | Cs | 0.5451 | 0.2500 | 0.5890 |
| 18 | Cs | 0.4549 | 0.7500 | 0.4110 |

It was repeated 4×4×1 times, which gives 288 atoms and a box 15.4 Å wide at its narrowest. The time step was 2 fs, set by the lightest atom.

### Heating until it flows

Three independent runs began at 100 K and were heated at 20 K/ps at zero pressure, with the cell free to change size and shape. The first run's table has every element. Each row is a mean over 2 ps. An element's order is the projection of its 20 strongest Bragg amplitudes on those of the crystal at rest, Re Σ F(hkl) F₀(hkl)* / Σ |F₀(hkl)|². Vibration lowers it gently, and melting takes it to 0. Its move is the mean squared shift, in Å², of its atoms' mean positions since two rows before. The order counts as lost from where its mean over the atoms stays under 0.25, which sliding layers or turning groups can bring about too. The box flows from where every element's move stays over 1.5 Å².

| T (K) | Enthalpy (meV/atom) | V (Å³/atom) | O order | Na order | Cs order | Mean order | O move | Na move | Cs move |
| --- | --- | --- | --- | --- | --- | --- | --- | --- | --- |
| 120 | 0.0 | 16.728 | 0.96 | 0.96 | 0.88 | 0.95 | 0.00 | 0.00 | 0.00 |
| 160 | 8.8 | 16.525 | 0.82 | 0.84 | 0.59 | 0.81 | 0.05 | 0.04 | 0.18 |
| 200 | 16.0 | 16.436 | 0.75 | 0.77 | 0.50 | 0.74 | 0.10 | 0.07 | 0.26 |
| 240 | 25.8 | 16.389 | 0.73 | 0.76 | 0.48 | 0.72 | 0.01 | 0.01 | 0.02 |
| 280 | 42.5 | 16.432 | 0.73 | 0.75 | 0.49 | 0.71 | 0.00 | 0.00 | 0.00 |
| 320 | 51.6 | 16.544 | 0.74 | 0.75 | 0.49 | 0.72 | 0.00 | 0.00 | 0.00 |
| 360 | 58.3 | 16.554 | 0.73 | 0.75 | 0.48 | 0.71 | 0.00 | 0.00 | 0.00 |
| 400 | 69.3 | 16.667 | 0.74 | 0.75 | 0.50 | 0.72 | 0.00 | 0.00 | 0.00 |
| 440 | 80.4 | 16.696 | 0.74 | 0.75 | 0.49 | 0.72 | 0.00 | 0.00 | 0.00 |
| 480 | 95.3 | 16.800 | 0.72 | 0.72 | 0.48 | 0.69 | 0.00 | 0.00 | 0.00 |
| 520 | 101.5 | 16.848 | 0.70 | 0.70 | 0.46 | 0.67 | 0.00 | 0.00 | 0.01 |
| 560 | 117.3 | 16.996 | 0.68 | 0.69 | 0.46 | 0.66 | 0.00 | 0.00 | 0.01 |
| 600 | 131.2 | 17.248 | 0.71 | 0.69 | 0.48 | 0.67 | 0.00 | 0.00 | 0.01 |
| 640 | 140.2 | 17.221 | 0.69 | 0.68 | 0.46 | 0.66 | 0.01 | 0.01 | 0.02 |
| 680 | 143.7 | 17.094 | 0.70 | 0.69 | 0.47 | 0.67 | 0.00 | 0.00 | 0.01 |
| 720 | 160.0 | 17.220 | 0.69 | 0.67 | 0.46 | 0.65 | 0.01 | 0.01 | 0.01 |
| 760 | 163.7 | 17.173 | 0.68 | 0.65 | 0.46 | 0.64 | 0.00 | 0.00 | 0.01 |
| 800 | 186.2 | 17.651 | 0.66 | 0.63 | 0.45 | 0.62 | 0.00 | 0.01 | 0.01 |
| 840 | 195.9 | 17.514 | 0.69 | 0.65 | 0.46 | 0.64 | 0.00 | 0.01 | 0.01 |
| 880 | 200.3 | 17.717 | 0.66 | 0.64 | 0.44 | 0.63 | 0.00 | 0.01 | 0.02 |
| 920 | 222.7 | 17.812 | 0.65 | 0.61 | 0.45 | 0.61 | 0.00 | 0.01 | 0.01 |
| 960 | 233.5 | 17.849 | 0.65 | 0.61 | 0.45 | 0.61 | 0.00 | 0.01 | 0.02 |
| 1000 | 244.8 | 17.849 | 0.65 | 0.59 | 0.42 | 0.59 | 0.00 | 0.01 | 0.01 |
| 1040 | 271.6 | 17.976 | 0.64 | 0.56 | 0.42 | 0.57 | 0.01 | 0.01 | 0.03 |
| 1080 | 266.6 | 18.069 | 0.66 | 0.59 | 0.43 | 0.59 | 0.01 | 0.01 | 0.02 |
| 1120 | 287.8 | 18.276 | 0.64 | 0.56 | 0.41 | 0.57 | 0.01 | 0.02 | 0.04 |
| 1160 | 296.3 | 18.312 | 0.63 | 0.54 | 0.43 | 0.56 | 0.01 | 0.05 | 0.03 |
| 1200 | 309.5 | 18.080 | 0.59 | 0.49 | 0.41 | 0.52 | 0.01 | 0.54 | 0.03 |
| 1240 | 325.9 | 18.426 | 0.61 | 0.50 | 0.41 | 0.53 | 0.01 | 0.70 | 0.03 |
| 1280 | 326.9 | 18.775 | 0.63 | 0.53 | 0.43 | 0.55 | 0.02 | 0.18 | 0.07 |
| 1320 | 377.4 | 19.503 | 0.62 | 0.47 | 0.44 | 0.52 | 0.06 | 0.23 | 0.26 |
| 1360 | 384.9 | 19.320 | 0.61 | 0.44 | 0.38 | 0.49 | 0.02 | 1.22 | 0.19 |
| 1400 | 417.6 | 19.683 | 0.60 | 0.41 | 0.39 | 0.47 | 0.05 | 2.01 | 0.26 |
| 1440 | 433.0 | 19.833 | 0.56 | 0.34 | 0.31 | 0.41 | 0.07 | 3.79 | 0.26 |
| 1480 | 459.4 | 19.889 | 0.54 | 0.32 | 0.32 | 0.39 | 0.12 | 6.88 | 0.38 |
| 1520 | 467.8 | 20.576 | 0.42 | 0.26 | 0.20 | 0.31 | 0.33 | 9.07 | 3.40 |
| 1560 | 530.5 | 21.682 | 0.25 | 0.12 | 0.12 | 0.17 | 1.90 | 9.92 | 10.00 |
| 1600 | 551.6 | 21.990 | 0.03 | 0.02 | 0.04 | 0.03 | 7.53 | 14.08 | 12.39 |
| 1640 | 583.5 | 22.378 | 0.00 | 0.01 | 0.03 | 0.01 | 12.59 | 19.43 | 14.99 |
| 1680 | 620.4 | 23.122 | 0.00 | 0.01 | 0.03 | 0.01 | 14.16 | 23.35 | 21.55 |
| 1720 | 622.2 | 23.507 | 0.00 | 0.00 | 0.02 | 0.00 | 18.07 | 27.35 | 26.31 |
| 1760 | 616.2 | 23.653 | -0.01 | 0.01 | 0.06 | 0.01 | 16.93 | 28.64 | 22.21 |

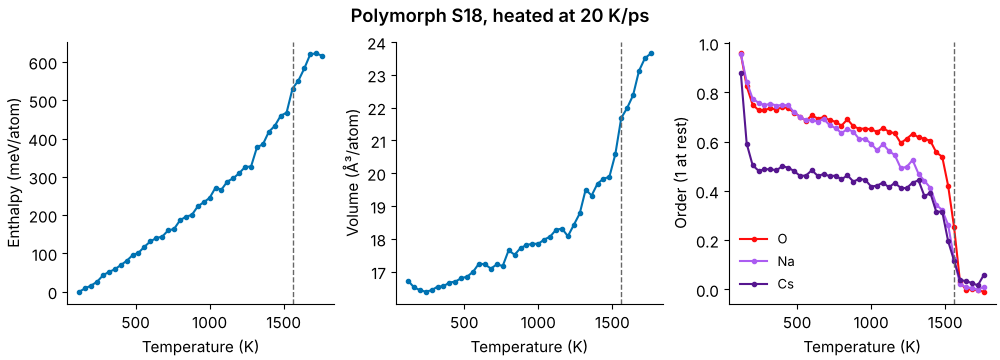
The enthalpy (from the first point), volume and each element's order as polymorph S18 is heated at 20 K/ps in the learned potential. The dashed line, at 1560 K, is where the order's mean over the atoms falls under 0.25 for good.

Heated at 20 K/ps, the crystal lost its order at about 1560 K and flowed from there. A perfect crystal with no surface superheats at this rate, so it would melt below where it flowed.

Another run, with the order's mean over the atoms, and the least move among the elements:

| T (K) | Enthalpy (meV/atom) | V (Å³/atom) | Mean order | Move |
| --- | --- | --- | --- | --- |
| 120 | 0.0 | 16.740 | 0.94 | 0.00 |
| 160 | 8.9 | 16.466 | 0.80 | 0.03 |
| 200 | 16.6 | 16.362 | 0.72 | 0.06 |
| 240 | 27.7 | 16.434 | 0.71 | 0.01 |
| 280 | 36.1 | 16.442 | 0.72 | 0.00 |
| 320 | 48.3 | 16.581 | 0.72 | 0.00 |
| 360 | 60.9 | 16.653 | 0.71 | 0.00 |
| 400 | 70.2 | 16.676 | 0.70 | 0.00 |
| 440 | 76.9 | 16.683 | 0.70 | 0.00 |
| 480 | 93.1 | 16.795 | 0.69 | 0.00 |
| 520 | 100.9 | 16.977 | 0.69 | 0.00 |
| 560 | 114.3 | 17.001 | 0.66 | 0.00 |
| 600 | 125.8 | 17.117 | 0.67 | 0.00 |
| 640 | 139.7 | 17.156 | 0.67 | 0.00 |
| 680 | 153.1 | 17.107 | 0.64 | 0.00 |
| 720 | 166.4 | 17.061 | 0.64 | 0.00 |
| 760 | 170.6 | 17.192 | 0.64 | 0.00 |
| 800 | 182.9 | 17.376 | 0.62 | 0.00 |
| 840 | 186.5 | 17.376 | 0.62 | 0.00 |
| 880 | 205.6 | 17.663 | 0.60 | 0.01 |
| 920 | 219.8 | 17.821 | 0.61 | 0.00 |
| 960 | 234.8 | 17.678 | 0.59 | 0.00 |
| 1000 | 239.9 | 17.754 | 0.58 | 0.01 |
| 1040 | 253.1 | 17.674 | 0.58 | 0.01 |
| 1080 | 266.1 | 17.951 | 0.57 | 0.01 |
| 1120 | 288.0 | 18.102 | 0.57 | 0.01 |
| 1160 | 306.7 | 18.328 | 0.54 | 0.01 |
| 1200 | 309.0 | 18.260 | 0.58 | 0.01 |
| 1240 | 324.1 | 18.595 | 0.54 | 0.01 |
| 1280 | 342.8 | 18.724 | 0.55 | 0.01 |
| 1320 | 371.9 | 19.117 | 0.47 | 0.02 |
| 1360 | 385.1 | 19.099 | 0.45 | 0.04 |
| 1400 | 394.4 | 19.157 | 0.45 | 0.04 |
| 1440 | 411.3 | 19.293 | 0.46 | 0.05 |
| 1480 | 448.8 | 20.096 | 0.41 | 0.07 |
| 1520 | 476.3 | 20.276 | 0.36 | 0.13 |
| 1560 | 505.5 | 20.844 | 0.27 | 0.50 |
| 1600 | 555.6 | 22.036 | 0.10 | 5.59 |
| 1640 | 586.9 | 22.358 | 0.01 | 12.25 |
| 1680 | 604.1 | 23.148 | 0.01 | 13.14 |
| 1720 | 636.8 | 24.450 | 0.00 | 18.71 |
| 1760 | 662.2 | 24.936 | 0.00 | 19.62 |

Another run, with the order's mean over the atoms, and the least move among the elements:

| T (K) | Enthalpy (meV/atom) | V (Å³/atom) | Mean order | Move |
| --- | --- | --- | --- | --- |
| 120 | 0.0 | 16.789 | 0.97 | 0.00 |
| 160 | 9.5 | 16.706 | 0.89 | 0.03 |
| 200 | 16.0 | 16.686 | 0.80 | 0.07 |
| 240 | 29.3 | 16.506 | 0.72 | 0.03 |
| 280 | 38.5 | 16.415 | 0.69 | 0.01 |
| 320 | 49.8 | 16.471 | 0.68 | 0.00 |
| 360 | 57.8 | 16.548 | 0.67 | 0.00 |
| 400 | 67.9 | 16.754 | 0.67 | 0.00 |
| 440 | 83.3 | 16.719 | 0.68 | 0.00 |
| 480 | 93.3 | 16.807 | 0.67 | 0.00 |
| 520 | 104.2 | 16.841 | 0.66 | 0.00 |
| 560 | 117.9 | 16.934 | 0.66 | 0.00 |
| 600 | 117.6 | 17.016 | 0.65 | 0.00 |
| 640 | 137.3 | 16.829 | 0.63 | 0.00 |
| 680 | 152.3 | 17.292 | 0.65 | 0.00 |
| 720 | 156.8 | 17.199 | 0.66 | 0.01 |
| 760 | 165.6 | 17.303 | 0.62 | 0.00 |
| 800 | 180.1 | 17.385 | 0.61 | 0.01 |
| 840 | 187.4 | 17.183 | 0.61 | 0.00 |
| 880 | 206.4 | 17.520 | 0.62 | 0.00 |
| 920 | 221.6 | 17.593 | 0.57 | 0.00 |
| 960 | 229.5 | 17.834 | 0.58 | 0.01 |
| 1000 | 239.9 | 17.915 | 0.55 | 0.01 |
| 1040 | 269.0 | 18.034 | 0.56 | 0.01 |
| 1080 | 277.2 | 18.483 | 0.56 | 0.02 |
| 1120 | 295.3 | 18.702 | 0.54 | 0.02 |
| 1160 | 306.7 | 18.890 | 0.53 | 0.02 |
| 1200 | 316.7 | 18.628 | 0.54 | 0.01 |
| 1240 | 314.5 | 18.339 | 0.53 | 0.02 |
| 1280 | 353.5 | 18.930 | 0.47 | 0.02 |
| 1320 | 377.3 | 19.388 | 0.42 | 0.02 |
| 1360 | 388.1 | 19.382 | 0.42 | 0.05 |
| 1400 | 399.1 | 19.473 | 0.41 | 0.05 |
| 1440 | 437.1 | 20.043 | 0.41 | 0.10 |
| 1480 | 443.1 | 19.729 | 0.36 | 0.07 |
| 1520 | 469.2 | 20.158 | 0.30 | 0.13 |
| 1560 | 517.1 | 21.213 | 0.23 | 0.72 |
| 1600 | 534.5 | 21.632 | 0.21 | 2.08 |
| 1640 | 594.0 | 22.651 | 0.04 | 7.50 |
| 1680 | 607.0 | 23.444 | 0.01 | 14.85 |
| 1720 | 610.1 | 23.867 | 0.01 | 16.82 |
| 1760 | 619.5 | 23.356 | 0.00 | 16.99 |
| 1800 | 665.8 | 23.942 | 0.01 | 19.66 |

Read in the same way, the runs give:

| Run | Order lost (K) | Flows (K) |
| --- | --- | --- |
| 1 | 1560 | 1560 |
| 2 | 1600 | 1600 |
| 3 | 1560 | 1600 |

Over 3 independent heating runs the order was lost at 1573 ± 20 K. That error is the runs' scatter, and leaves out the potential's own. It is the standard error of the mean, or half the step between rows if that is larger.

### The crystal beside its own melt

A second copy of the box was melted, and cooled to 1120 K. That melt and the crystal were each followed there for 8 ps at zero pressure. The enthalpy is from the crystal at rest. Errors are from five blocks, and are doubled, since blocks so short are correlated.

|  | Enthalpy (meV/atom) | V (Å³/atom) |
| --- | --- | --- |
| Crystal | 314.9 ± 4.8 | 18.437 ± 0.064 |
| Melt | 450.7 ± 3.1 | 21.393 ± 0.220 |

So the heat of melting at that temperature is 450.7 − 314.9 = 136 ± 6 meV per atom, and the volume changes by 21.393/18.437 − 1 = 16%. A melt that is thick at that temperature may not have had time to settle, which those errors leave out.

A surface takes away the barrier to melting, so such a melt was stacked on a slab of the crystal 39.8 Å thick, cut across the c axis where that leaves the least dipole. That gave 864 atoms, 64.3 Å long, with two interfaces of 265 Å². Copies settled for 4 ps at each temperature and then ran for 40 ps at zero pressure. Melting takes up heat and freezing gives it out, so the enthalpy shows which side grows. The table has it in meV per atom, from the mean of each run's first three values.

| Time (ps) | 900 K | 1010 K | 1120 K | 1230 K | 1340 K | 1460 K |
| --- | --- | --- | --- | --- | --- | --- |
| 1 | -1.1 | 0.1 | 1.0 | -8.7 | -8.9 | -9.3 |
| 3 | -2.9 | -1.0 | -2.3 | 1.1 | -1.7 | -1.5 |
| 5 | 3.9 | 1.0 | 1.3 | 7.7 | 10.6 | 10.8 |
| 7 | 1.9 | -3.3 | -8.9 | 8.4 | 18.7 | 19.4 |
| 9 | -1.9 | -3.4 | -1.3 | 12.2 | 28.8 | 21.4 |
| 11 | -3.7 | -9.8 | -2.4 | 12.3 | 31.6 | 23.3 |
| 13 | -0.9 | 2.5 | 4.7 | 1.7 | 23.4 | 30.1 |
| 15 | 0.1 | -2.9 | 3.1 | 5.3 | 22.3 | 31.3 |
| 17 | -1.0 | 2.3 | 2.9 | 8.3 | 23.1 | 32.9 |
| 19 | 0.4 | 0.4 | 0.1 | 13.9 | 31.1 | 27.3 |
| 21 | -0.3 | -3.0 | 7.8 | 13.2 | 45.0 | 16.4 |
| 23 | 1.5 | -3.6 | -2.9 | 9.8 | 52.4 | 15.0 |
| 25 | -5.1 | -2.8 | -7.1 | 8.5 | 40.8 | 13.8 |
| 27 | -6.0 | -4.1 | 4.0 | 13.5 | 42.0 | 22.7 |
| 29 | 1.2 | -5.7 | -6.8 | 12.0 | 50.0 | 35.8 |
| 31 | -6.8 | -1.0 | -8.3 | 13.2 | 62.2 | 31.6 |
| 33 | -5.9 | -2.4 | -9.6 | 10.5 | 59.6 | 29.0 |
| 35 | -1.2 | -4.2 | 3.6 | 9.4 | 56.1 | 29.8 |
| 37 | -2.4 | 0.3 | -4.2 | 9.0 | 58.6 | 26.9 |
| 39 | 0.8 | 3.5 | -8.7 | 14.2 | 66.9 | 16.5 |

The mean of the last three values, over the heat of melting of 136 meV per atom, is the run's rise, which is about the share of the box that melted between those times. It misses what melted sooner, so it can be small in a hot run whose slab has gone. Its error is from the scatter between successive values, taken 1.6 times since they are correlated. The table also gives the share of each element's atoms in the slab that ended within 1.5 Å of where they began, and the share of the melt's atoms within 0.7 Å of the crystal's lattice, carried on beyond its faces, at the start and at the end. A run melts if its rise is over 6% and over twice its error. If instead no element kept 30% of its places, its slab counts as gone, by melting while it settled, provided that a colder run melted. Otherwise it has only left its places, as sliding would do too. It grows if half the melt ends on the lattice, or if the enthalpy fell by 6% and the share on the lattice rose by 10 points, since a cold melt also gives out heat by relaxing.

| T (K) | Rise (%) | O kept (%) | Na kept (%) | Cs kept (%) | Melt on the lattice (%) | Verdict |
| --- | --- | --- | --- | --- | --- | --- |
| 900 | -1 ± 3 | 43 | 41 | 30 | 5 to 1 | steady |
| 1010 | 0 ± 3 | 99 | 92 | 59 | 4 to 4 | steady |
| 1120 | -2 ± 5 | 94 | 53 | 50 | 2 to 3 | steady |
| 1230 | 8 ± 3 | 88 | 23 | 45 | 3 to 8 | melts |
| 1340 | 45 ± 5 | 1 | 1 | 0 | 4 to 4 | melts |
| 1460 | 18 ± 5 | 0 | 0 | 0 | 3 to 3 | melts |

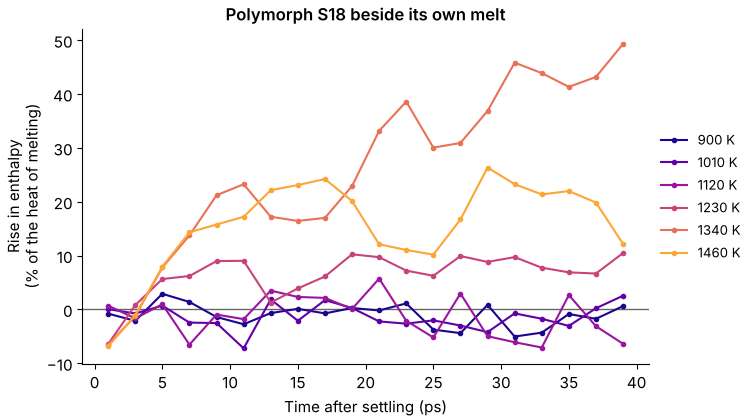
The enthalpy of a box of polymorph S18 and its melt against time, at 6 temperatures, from each run's start and as a share of the heat of melting. A rising line is melting, and a falling one is growth or a relaxing melt. A level line is a slab that neither melts nor grows, or one that has already gone.

Beside its own melt it melted from 1230 K, and at 1120 K did not clearly melt in 40 ps. It was never seen to grow, so the melting point may be well below 1230 K, and below runs in which the slab stood. A complex crystal grows far more slowly than it melts, and a slab this thin can melt a little below the bulk. This is melting to a liquid of the same composition, and a real sample may first split into other compounds, which takes longer than any of these runs.

### Runs at fixed temperatures

Independent runs began from the crystal at rest. Each settled for 10 ps and was measured for 20 ps at zero pressure, and then ran for 20 ps in its mean cell with a weak thermostat, so that the vibrations are undisturbed. The temperatures were chosen from the runs above. The enthalpy is measured from the crystal at rest, and errors are from five blocks.

| T set (K) | T found (K) | Enthalpy (meV/atom) | V (Å³/atom) | a (Å) | b (Å) | c (Å) | α (°) | β (°) | γ (°) |
| --- | --- | --- | --- | --- | --- | --- | --- | --- | --- |
| 300 | 303 | 74.8 ± 0.8 | 16.552 ± 0.025 | 3.926 ± 0.005 | 3.923 ± 0.004 | 19.733 ± 0.043 | 89.95 ± 0.12 | 101.32 ± 0.05 | 89.94 ± 0.05 |
| 500 | 505 | 129.8 ± 0.8 | 16.846 ± 0.011 | 3.952 ± 0.004 | 3.954 ± 0.006 | 19.789 ± 0.017 | 89.89 ± 0.11 | 101.34 ± 0.12 | 89.91 ± 0.09 |
| 700 | 701 | 184.6 ± 0.5 | 17.171 ± 0.056 | 3.973 ± 0.004 | 3.977 ± 0.003 | 19.565 ± 0.061 | 90.44 ± 0.11 | 89.94 ± 0.25 | 89.93 ± 0.14 |
| 925 | 913 | 252.6 ± 2.0 | 18.178 ± 0.110 | 4.001 ± 0.006 | 4.012 ± 0.011 | 20.415 ± 0.083 | 92.43 ± 0.62 | 90.95 ± 0.21 | 89.86 ± 0.18 |
| 1125 | 1135 | 322.6 ± 3.8 | 18.387 ± 0.051 | 4.041 ± 0.011 | 4.092 ± 0.006 | 20.441 ± 0.038 | 89.59 ± 0.21 | 101.62 ± 0.32 | 89.68 ± 0.13 |

A run that is still changing shows a drift. These are successive tenths of each measured stretch, as the enthalpy in meV per atom and V in Å³ per atom.

| Tenth | 300 K | 500 K | 700 K | 925 K | 1125 K |
| --- | --- | --- | --- | --- | --- |
| 1 | 74.3, 16.584 | 130.8, 16.805 | 185.9, 17.297 | 259.5, 18.695 | 321.9, 18.481 |
| 2 | 74.1, 16.453 | 128.5, 16.853 | 181.4, 17.205 | 258.7, 18.433 | 313.4, 18.445 |
| 3 | 73.1, 16.534 | 126.8, 16.847 | 184.1, 17.038 | 249.3, 18.388 | 319.7, 18.304 |
| 4 | 71.5, 16.455 | 127.1, 16.805 | 184.5, 17.089 | 249.7, 18.078 | 313.2, 18.125 |
| 5 | 76.9, 16.515 | 126.8, 16.807 | 180.5, 16.835 | 251.5, 18.064 | 307.2, 18.275 |
| 6 | 74.5, 16.543 | 136.3, 16.860 | 186.0, 17.178 | 246.3, 18.251 | 324.4, 18.377 |
| 7 | 74.9, 16.615 | 132.7, 16.860 | 181.5, 17.298 | 252.6, 18.077 | 335.1, 18.472 |
| 8 | 73.9, 16.643 | 127.7, 16.915 | 189.3, 17.251 | 247.3, 17.853 | 333.4, 18.441 |
| 9 | 77.8, 16.687 | 129.8, 16.850 | 185.6, 17.253 | 259.0, 17.969 | 342.5, 18.626 |
| 10 | 76.8, 16.495 | 131.9, 16.853 | 186.8, 17.262 | 252.4, 17.970 | 315.0, 18.324 |

Straight lines were put through the runs at 300, 500, 700, 925 and 1125 K. They take the two coldest runs, and further ones for as long as the framework stands, no element diffuses and the relaxed frame stays within 3 meV per atom of the coldest's (below). A line's slope is Σ (T − T̄) y / Σ (T − T̄)², where T is the temperature found and Σ (T − T̄)² = 429579 K². With y = ln V, the volume's expansion is 59.406/429579 = 138 ± 19 × 10⁻⁶/K. The same for a, b and c gives 34 ± 3, 48 ± 7 and 50 ± 22 × 10⁻⁶/K. With y the enthalpy in meV, the heat capacity is 128323/429579 = 0.2987 meV/K per atom, or 3.47 ± 0.08 k. The errors are from the blocks' errors, or from the points' scatter about the line where that is larger. These are means over that range with classical nuclei, and a classical harmonic crystal has exactly 3 k.

### Whether it survives

The last frame of each run was relaxed at 0 K, cell and all. A crystal that only vibrated returns to its starting energy, one that gathered defects ends above it, and an end below it is a lower structure or distortion that this box can hold. The framework counts as standing if the order's mean over the atoms is over 0.2 and some element's is over 0.3.

| T (K) | O order | Na order | Cs order | Mean order | Relaxed energy (meV/atom) | Relaxed V (Å³/atom) | Atoms off their sites |
| --- | --- | --- | --- | --- | --- | --- | --- |
| 300 | 0.73 | 0.72 | 0.42 | 0.69 | -5.2 | 16.062 | 32 O, 32 Cs |
| 500 | 0.70 | 0.68 | 0.40 | 0.66 | -5.2 | 16.057 | 32 O, 32 Cs |
| 700 | 0.69 | 0.68 | 0.46 | 0.66 | -5.2 | 16.064 | 32 O, 32 Cs |
| 925 | 0.72 | 0.65 | 0.46 | 0.65 | -5.2 | 16.051 | 32 O, 32 Cs |
| 1125 | 0.63 | 0.50 | 0.36 | 0.53 | -5.2 | 16.055 | 32 O, 32 Cs |

The framework stood for 50 ps at 300, 500, 700, 925 and 1125 K. That from 300 K ended 5.2 meV per atom below the starting structure, with 64 atoms more than 0.7 Å from any starting site of their element, and 500, 700, 925 and 1125 K gave a lower state too. Na changed place at 1125 K without travelling far, whether by hops, by groups that turn or by a part that slid. Most Cs atoms were at some time over 1 Å from their first site at 700, 925 and 1125 K, though no D was resolved. Wide swings, groups that turn or tilt, and a few hops can each do that.

### Thermal motion

The atoms' paths were followed over the last 40 ps of each run.

The mean squared displacement of O, in Å²:

| Time (ps) | 300 K | 500 K | 700 K | 925 K | 1125 K |
| --- | --- | --- | --- | --- | --- |
| 0.05 | 0.061 | 0.103 | 0.147 | 0.196 | 0.251 |
| 0.10 | 0.054 | 0.099 | 0.153 | 0.221 | 0.320 |
| 0.15 | 0.061 | 0.103 | 0.153 | 0.223 | 0.328 |
| 0.25 | 0.056 | 0.103 | 0.160 | 0.238 | 0.348 |
| 0.45 | 0.055 | 0.101 | 0.155 | 0.230 | 0.335 |
| 0.75 | 0.053 | 0.093 | 0.142 | 0.223 | 0.326 |
| 1.35 | 0.054 | 0.100 | 0.153 | 0.230 | 0.326 |
| 2.30 | 0.058 | 0.101 | 0.152 | 0.230 | 0.327 |
| 4.00 | 0.056 | 0.101 | 0.151 | 0.238 | 0.325 |
| 6.00 | 0.056 | 0.100 | 0.147 | 0.237 | 0.329 |
| 8.00 | 0.056 | 0.099 | 0.155 | 0.242 | 0.329 |
| 10.00 | 0.056 | 0.099 | 0.152 | 0.250 | 0.331 |
| 12.00 | 0.055 | 0.101 | 0.147 | 0.239 | 0.340 |
| 14.00 | 0.057 | 0.098 | 0.154 | 0.229 | 0.321 |
| 16.00 | 0.055 | 0.098 | 0.152 | 0.252 | 0.330 |

The mean squared displacement of Na, in Å²:

| Time (ps) | 300 K | 500 K | 700 K | 925 K | 1125 K |
| --- | --- | --- | --- | --- | --- |
| 0.05 | 0.058 | 0.097 | 0.138 | 0.182 | 0.231 |
| 0.10 | 0.096 | 0.170 | 0.250 | 0.347 | 0.474 |
| 0.15 | 0.090 | 0.166 | 0.255 | 0.376 | 0.560 |
| 0.25 | 0.065 | 0.133 | 0.220 | 0.359 | 0.609 |
| 0.45 | 0.077 | 0.145 | 0.223 | 0.337 | 0.568 |
| 0.75 | 0.070 | 0.128 | 0.202 | 0.324 | 0.565 |
| 1.35 | 0.073 | 0.138 | 0.214 | 0.335 | 0.591 |
| 2.30 | 0.075 | 0.136 | 0.213 | 0.334 | 0.623 |
| 4.00 | 0.073 | 0.137 | 0.216 | 0.340 | 0.672 |
| 6.00 | 0.072 | 0.136 | 0.209 | 0.336 | 0.742 |
| 8.00 | 0.074 | 0.141 | 0.219 | 0.340 | 0.798 |
| 10.00 | 0.073 | 0.138 | 0.219 | 0.349 | 0.856 |
| 12.00 | 0.073 | 0.138 | 0.205 | 0.336 | 1.004 |
| 14.00 | 0.073 | 0.135 | 0.216 | 0.321 | 1.056 |
| 16.00 | 0.073 | 0.141 | 0.224 | 0.344 | 1.080 |

The mean squared displacement of Cs, in Å²:

| Time (ps) | 300 K | 500 K | 700 K | 925 K | 1125 K |
| --- | --- | --- | --- | --- | --- |
| 0.05 | 0.015 | 0.025 | 0.033 | 0.044 | 0.053 |
| 0.10 | 0.054 | 0.088 | 0.116 | 0.159 | 0.190 |
| 0.15 | 0.105 | 0.170 | 0.226 | 0.315 | 0.373 |
| 0.25 | 0.187 | 0.310 | 0.422 | 0.629 | 0.734 |
| 0.45 | 0.183 | 0.311 | 0.465 | 0.875 | 0.978 |
| 0.75 | 0.161 | 0.253 | 0.375 | 0.976 | 0.872 |
| 1.35 | 0.114 | 0.189 | 0.271 | 0.773 | 0.648 |
| 2.30 | 0.174 | 0.261 | 0.343 | 0.769 | 0.816 |
| 4.00 | 0.137 | 0.226 | 0.346 | 0.780 | 0.784 |
| 6.00 | 0.163 | 0.266 | 0.341 | 0.778 | 0.755 |
| 8.00 | 0.137 | 0.229 | 0.360 | 0.766 | 0.771 |
| 10.00 | 0.155 | 0.254 | 0.341 | 0.806 | 0.745 |
| 12.00 | 0.145 | 0.238 | 0.358 | 0.812 | 0.797 |
| 14.00 | 0.157 | 0.245 | 0.355 | 0.806 | 0.753 |
| 16.00 | 0.144 | 0.213 | 0.362 | 0.809 | 0.793 |

U is the variance of an atom's position along one direction, for the atoms that kept to one site, with their mean position over each picosecond within 1 Å of it, and B = 8π²U is the thermal factor that diffraction would measure. Their errors are from the scatter among copies of one site, and from how far the run was off its temperature, and are doubled, since the copies don't move independently. The counts and the furthest move compare an atom's mean position in the last picosecond with that in the first, so they leave out vibration and fast turning. D is a sixth of the slope of the mean squared displacement, between a tenth and four tenths of the run. It is resolved if it's over three times its error, from resampling the atoms, and ten atoms went beyond 2 Å, or if it's over twice its error and five went beyond 6 Å. The element then diffuses if two went beyond 6 Å, and otherwise D is an upper limit. Short of that, it changes place if any atom went beyond 2 Å, and strays if over a quarter of its atoms didn't keep to one site. Otherwise it vibrates, off its site if half its atoms ended over 0.5 Å from any.

| T (K) | Element | Atoms | Kept one site | Median from a site (Å) | U (Å²) | B (Å²) | Over 2 Å | Over 6 Å | Furthest (Å) | D (cm²/s) | Verdict |
| --- | --- | --- | --- | --- | --- | --- | --- | --- | --- | --- | --- |
| 300 | O | 96 | 96 | 0.45 | 0.0093 ± 0.0002 | 0.73 ± 0.02 | 0 | 0 | 0.1 | not resolved | vibrates |
| 300 | Na | 160 | 160 | 0.31 | 0.0122 ± 0.0002 | 0.96 ± 0.02 | 0 | 0 | 0.1 | not resolved | vibrates |
| 300 | Cs | 32 | 31 | 0.87 | 0.0240 ± 0.0010 | 1.89 ± 0.08 | 0 | 0 | 0.2 | not resolved | vibrates off its site |
| 500 | O | 96 | 96 | 0.45 | 0.0166 ± 0.0004 | 1.31 ± 0.03 | 0 | 0 | 0.1 | not resolved | vibrates |
| 500 | Na | 160 | 160 | 0.31 | 0.0227 ± 0.0005 | 1.79 ± 0.04 | 0 | 0 | 0.1 | not resolved | vibrates |
| 500 | Cs | 32 | 17 | 0.88 | 0.0396 ± 0.0016 | 3.12 ± 0.13 | 0 | 0 | 0.2 | not resolved | strays |
| 700 | O | 96 | 96 | 0.45 | 0.0253 ± 0.0002 | 2.00 ± 0.01 | 0 | 0 | 0.3 | not resolved | vibrates |
| 700 | Na | 160 | 160 | 0.32 | 0.0355 ± 0.0003 | 2.80 ± 0.02 | 0 | 0 | 0.2 | not resolved | vibrates |
| 700 | Cs | 32 | 4 | 0.86 | 0.0577 ± 0.0036 | 4.56 ± 0.28 | 0 | 0 | 0.4 | not resolved | strays |
| 925 | O | 96 | 96 | 0.39 | 0.0401 ± 0.0011 | 3.16 ± 0.08 | 0 | 0 | 0.4 | not resolved | vibrates |
| 925 | Na | 160 | 160 | 0.30 | 0.0567 ± 0.0015 | 4.47 ± 0.12 | 0 | 0 | 0.4 | not resolved | vibrates |
| 925 | Cs | 32 | 0 | 0.86 | none | none | 0 | 0 | 1.2 | not resolved | strays |
| 1125 | O | 96 | 94 | 0.46 | 0.0549 ± 0.0011 | 4.33 ± 0.08 | 0 | 0 | 0.4 | not resolved | vibrates |
| 1125 | Na | 160 | 125 | 0.40 | 0.0894 ± 0.0021 | 7.06 ± 0.16 | 25 | 0 | 4.0 | at most 6.13e-7 ± 1.27e-7 | changes place |
| 1125 | Cs | 32 | 0 | 0.88 | none | none | 0 | 0 | 0.9 | not resolved | strays |

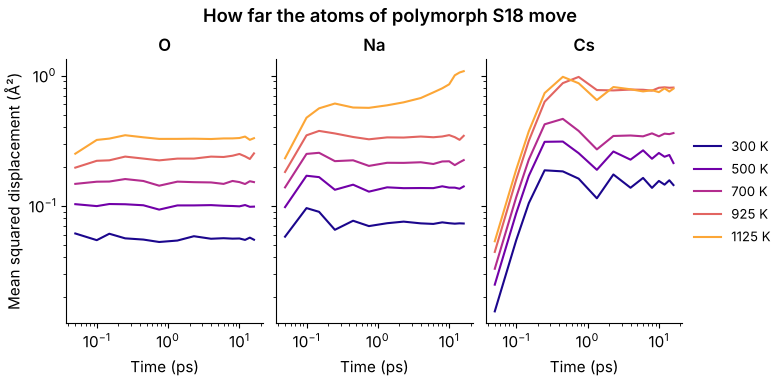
Each element's mean squared displacement against time in polymorph S18, with no defects put in. A level line is bounded motion, such as vibration or a group's turning, and one that keeps rising is hopping, diffusion or the sliding of layers or chains.

### Radial distributions

g(r) is the density of one element's atoms at a distance r from another's, over their mean density. It was gathered in the mean cell in steps of 0.05 Å, and is printed in steps of 0.1 Å from the first that isn't empty.

At 300 K:

| r (Å) | O–O | O–Na | O–Cs | Na–Na | Na–Cs | Cs–Cs |
| --- | --- | --- | --- | --- | --- | --- |
| 2.05 | 0 | 0.03 | 0 | 0 | 0 | 0 |
| 2.15 | 0 | 0.81 | 0 | 0 | 0 | 0 |
| 2.25 | 0 | 5.07 | 0 | 0 | 0 | 0 |
| 2.35 | 0 | 9.30 | 0 | 0 | 0 | 0 |
| 2.45 | 0 | 7.57 | 0 | 0.11 | 0 | 0 |
| 2.55 | 0 | 3.37 | 0.01 | 0.96 | 0 | 0 |
| 2.65 | 0 | 1.06 | 0.17 | 3.54 | 0 | 0 |
| 2.75 | 0 | 0.27 | 0.71 | 5.77 | 0 | 0 |
| 2.85 | 0 | 0.05 | 1.98 | 4.68 | 0 | 0 |
| 2.95 | 0 | 0.01 | 3.28 | 1.81 | 0.03 | 0 |
| 3.05 | 0 | 0 | 4.02 | 0.35 | 0.31 | 0 |
| 3.15 | 0 | 0 | 3.03 | 0.04 | 1.11 | 0 |
| 3.25 | 0 | 0 | 2.01 | 0 | 2.11 | 0 |
| 3.35 | 0 | 0 | 0.98 | 0 | 2.47 | 0 |
| 3.45 | 0 | 0 | 0.43 | 0.03 | 1.60 | 0.11 |
| 3.55 | 0.05 | 0 | 0.12 | 0.22 | 0.66 | 0.71 |
| 3.65 | 0.66 | 0 | 0.03 | 0.88 | 0.20 | 2.81 |
| 3.75 | 3.41 | 0 | 0.06 | 2.31 | 0.03 | 7.27 |
| 3.85 | 8.30 | 0 | 0.26 | 3.97 | 0 | 11.99 |
| 3.95 | 8.98 | 0 | 0.67 | 4.11 | 0 | 13.45 |
| 4.05 | 4.62 | 0 | 0.99 | 2.81 | 0 | 11.21 |
| 4.15 | 1.26 | 0.04 | 1.11 | 1.23 | 0 | 7.25 |
| 4.25 | 0.17 | 0.25 | 0.76 | 0.40 | 0 | 3.49 |
| 4.35 | 0.01 | 1.26 | 0.50 | 0.10 | 0 | 1.55 |
| 4.45 | 0 | 3.52 | 0.17 | 0.14 | 0 | 0.39 |
| 4.55 | 0 | 5.79 | 0.07 | 0.48 | 0 | 0.08 |
| 4.65 | 0 | 5.63 | 0.01 | 1.08 | 0.03 | 0.01 |
| 4.75 | 0 | 3.18 | 0 | 1.65 | 0.16 | 0.01 |
| 4.85 | 0 | 1.05 | 0 | 1.59 | 0.46 | 0.02 |
| 4.95 | 0 | 0.20 | 0 | 1.03 | 0.90 | 0.08 |
| 5.05 | 0 | 0.02 | 0 | 0.44 | 1.43 | 0.27 |
| 5.15 | 0.03 | 0 | 0 | 0.15 | 1.60 | 0.62 |
| 5.25 | 0.16 | 0 | 0.05 | 0.15 | 1.27 | 1.25 |
| 5.35 | 0.63 | 0 | 0.30 | 0.43 | 0.80 | 1.89 |
| 5.45 | 1.69 | 0 | 0.85 | 0.92 | 0.43 | 2.58 |
| 5.55 | 2.10 | 0.01 | 1.61 | 1.15 | 0.41 | 2.67 |
| 5.65 | 1.54 | 0.06 | 2.15 | 0.86 | 0.70 | 2.38 |
| 5.75 | 0.58 | 0.36 | 2.09 | 0.42 | 1.09 | 1.74 |
| 5.85 | 0.15 | 1.32 | 1.50 | 0.35 | 1.28 | 1.09 |
| 5.95 | 0.11 | 2.67 | 0.98 | 0.85 | 1.09 | 0.51 |

At 500 K:

| r (Å) | O–O | O–Na | O–Cs | Na–Na | Na–Cs | Cs–Cs |
| --- | --- | --- | --- | --- | --- | --- |
| 1.95 | 0 | 0.01 | 0 | 0 | 0 | 0 |
| 2.05 | 0 | 0.21 | 0 | 0 | 0 | 0 |
| 2.15 | 0 | 1.80 | 0 | 0 | 0 | 0 |
| 2.25 | 0 | 5.30 | 0 | 0.01 | 0 | 0 |
| 2.35 | 0 | 7.28 | 0 | 0.06 | 0 | 0 |
| 2.45 | 0 | 6.20 | 0 | 0.34 | 0 | 0 |
| 2.55 | 0 | 3.78 | 0.08 | 1.32 | 0 | 0 |
| 2.65 | 0 | 1.88 | 0.48 | 3.16 | 0 | 0 |
| 2.75 | 0 | 0.76 | 1.26 | 4.46 | 0.01 | 0 |
| 2.85 | 0 | 0.29 | 2.10 | 3.92 | 0.03 | 0 |
| 2.95 | 0 | 0.12 | 2.81 | 2.53 | 0.15 | 0 |
| 3.05 | 0 | 0.04 | 2.95 | 1.09 | 0.50 | 0 |
| 3.15 | 0 | 0.01 | 2.51 | 0.33 | 1.19 | 0 |
| 3.25 | 0 | 0 | 1.98 | 0.09 | 1.76 | 0.01 |
| 3.35 | 0 | 0 | 1.24 | 0.07 | 1.86 | 0.07 |
| 3.45 | 0.03 | 0 | 0.78 | 0.18 | 1.49 | 0.61 |
| 3.55 | 0.26 | 0 | 0.44 | 0.51 | 0.89 | 1.65 |
| 3.65 | 1.12 | 0 | 0.23 | 1.15 | 0.44 | 3.97 |
| 3.75 | 3.44 | 0 | 0.28 | 2.06 | 0.20 | 7.21 |
| 3.85 | 6.21 | 0 | 0.36 | 2.96 | 0.07 | 9.71 |
| 3.95 | 7.18 | 0.01 | 0.69 | 3.17 | 0.02 | 10.84 |
| 4.05 | 5.46 | 0.05 | 0.83 | 2.71 | 0 | 9.96 |
| 4.15 | 2.65 | 0.18 | 0.86 | 1.78 | 0 | 7.48 |
| 4.25 | 0.93 | 0.58 | 0.73 | 0.95 | 0 | 4.64 |
| 4.35 | 0.26 | 1.53 | 0.51 | 0.50 | 0 | 2.71 |
| 4.45 | 0.05 | 2.94 | 0.26 | 0.39 | 0.01 | 1.33 |
| 4.55 | 0.01 | 4.22 | 0.14 | 0.58 | 0.03 | 0.54 |
| 4.65 | 0 | 4.56 | 0.06 | 0.95 | 0.10 | 0.16 |
| 4.75 | 0 | 3.57 | 0.02 | 1.19 | 0.27 | 0.08 |
| 4.85 | 0 | 2.08 | 0 | 1.26 | 0.53 | 0.10 |
| 4.95 | 0 | 0.92 | 0 | 1.04 | 0.83 | 0.23 |
| 5.05 | 0.02 | 0.30 | 0.02 | 0.71 | 1.11 | 0.54 |
| 5.15 | 0.07 | 0.09 | 0.04 | 0.42 | 1.19 | 0.83 |
| 5.25 | 0.24 | 0.02 | 0.18 | 0.34 | 1.10 | 1.25 |
| 5.35 | 0.65 | 0 | 0.49 | 0.48 | 0.92 | 1.53 |
| 5.45 | 1.18 | 0.01 | 0.84 | 0.71 | 0.75 | 1.94 |
| 5.55 | 1.61 | 0.04 | 1.46 | 0.85 | 0.71 | 1.97 |
| 5.65 | 1.52 | 0.17 | 1.70 | 0.82 | 0.83 | 1.94 |
| 5.75 | 1.00 | 0.52 | 1.79 | 0.73 | 1.00 | 1.59 |
| 5.85 | 0.52 | 1.19 | 1.55 | 0.70 | 1.04 | 1.40 |
| 5.95 | 0.28 | 1.95 | 1.24 | 1.01 | 0.95 | 0.85 |

At 700 K:

| r (Å) | O–O | O–Na | O–Cs | Na–Na | Na–Cs | Cs–Cs |
| --- | --- | --- | --- | --- | --- | --- |
| 1.95 | 0 | 0.03 | 0 | 0 | 0 | 0 |
| 2.05 | 0 | 0.55 | 0 | 0 | 0 | 0 |
| 2.15 | 0 | 2.54 | 0 | 0.01 | 0 | 0 |
| 2.25 | 0 | 5.15 | 0 | 0.03 | 0 | 0 |
| 2.35 | 0 | 6.14 | 0 | 0.13 | 0 | 0 |
| 2.45 | 0 | 5.33 | 0.06 | 0.58 | 0 | 0 |
| 2.55 | 0 | 3.69 | 0.28 | 1.46 | 0 | 0 |
| 2.65 | 0 | 2.18 | 0.95 | 2.81 | 0 | 0 |
| 2.75 | 0 | 1.15 | 1.47 | 3.68 | 0.02 | 0 |
| 2.85 | 0 | 0.61 | 2.01 | 3.52 | 0.07 | 0 |
| 2.95 | 0 | 0.27 | 2.44 | 2.57 | 0.28 | 0 |
| 3.05 | 0 | 0.13 | 2.39 | 1.51 | 0.57 | 0 |
| 3.15 | 0 | 0.07 | 2.13 | 0.74 | 1.10 | 0 |
| 3.25 | 0 | 0.03 | 1.83 | 0.31 | 1.44 | 0.03 |
| 3.35 | 0.03 | 0.01 | 1.31 | 0.24 | 1.59 | 0.16 |
| 3.45 | 0.11 | 0 | 0.94 | 0.38 | 1.41 | 0.89 |
| 3.55 | 0.47 | 0 | 0.58 | 0.74 | 0.98 | 2.48 |
| 3.65 | 1.51 | 0 | 0.53 | 1.22 | 0.63 | 4.53 |
| 3.75 | 3.12 | 0 | 0.38 | 1.88 | 0.31 | 6.03 |
| 3.85 | 5.19 | 0.02 | 0.43 | 2.43 | 0.17 | 8.69 |
| 3.95 | 5.95 | 0.05 | 0.59 | 2.56 | 0.06 | 9.06 |
| 4.05 | 5.21 | 0.15 | 0.70 | 2.34 | 0.03 | 7.70 |
| 4.15 | 3.41 | 0.36 | 0.73 | 1.90 | 0.01 | 7.16 |
| 4.25 | 1.76 | 0.82 | 0.71 | 1.27 | 0 | 5.47 |
| 4.35 | 0.69 | 1.55 | 0.56 | 0.91 | 0.01 | 3.72 |
| 4.45 | 0.24 | 2.51 | 0.38 | 0.72 | 0.04 | 2.32 |
| 4.55 | 0.08 | 3.37 | 0.22 | 0.73 | 0.09 | 1.53 |
| 4.65 | 0.01 | 3.72 | 0.12 | 0.89 | 0.21 | 0.70 |
| 4.75 | 0.01 | 3.44 | 0.07 | 0.99 | 0.32 | 0.53 |
| 4.85 | 0 | 2.47 | 0.02 | 1.04 | 0.55 | 0.46 |
| 4.95 | 0.01 | 1.50 | 0.01 | 0.93 | 0.72 | 0.51 |
| 5.05 | 0.04 | 0.76 | 0.04 | 0.77 | 0.90 | 0.67 |
| 5.15 | 0.12 | 0.33 | 0.12 | 0.60 | 0.98 | 0.89 |
| 5.25 | 0.30 | 0.12 | 0.24 | 0.52 | 0.98 | 1.00 |
| 5.35 | 0.61 | 0.05 | 0.50 | 0.55 | 0.91 | 1.40 |
| 5.45 | 0.99 | 0.04 | 0.86 | 0.64 | 0.82 | 1.63 |
| 5.55 | 1.29 | 0.10 | 1.12 | 0.76 | 0.82 | 1.59 |
| 5.65 | 1.26 | 0.27 | 1.43 | 0.82 | 0.79 | 1.62 |
| 5.75 | 1.15 | 0.57 | 1.55 | 0.82 | 0.91 | 1.40 |
| 5.85 | 0.75 | 1.07 | 1.53 | 0.90 | 0.94 | 1.26 |
| 5.95 | 0.46 | 1.61 | 1.40 | 1.09 | 0.92 | 0.98 |

At 925 K:

| r (Å) | O–O | O–Na | O–Cs | Na–Na | Na–Cs | Cs–Cs |
| --- | --- | --- | --- | --- | --- | --- |
| 1.95 | 0 | 0.13 | 0 | 0 | 0 | 0 |
| 2.05 | 0 | 0.97 | 0 | 0 | 0 | 0 |
| 2.15 | 0 | 3.05 | 0 | 0.01 | 0 | 0 |
| 2.25 | 0 | 4.96 | 0.01 | 0.07 | 0 | 0 |
| 2.35 | 0 | 5.54 | 0.06 | 0.25 | 0 | 0 |
| 2.45 | 0 | 4.84 | 0.34 | 0.74 | 0 | 0 |
| 2.55 | 0 | 3.55 | 0.79 | 1.53 | 0 | 0 |
| 2.65 | 0 | 2.37 | 1.25 | 2.41 | 0.01 | 0 |
| 2.75 | 0 | 1.46 | 1.63 | 3.15 | 0.03 | 0 |
| 2.85 | 0 | 0.90 | 1.95 | 3.13 | 0.11 | 0 |
| 2.95 | 0 | 0.54 | 2.06 | 2.65 | 0.33 | 0 |
| 3.05 | 0 | 0.32 | 1.76 | 1.89 | 0.56 | 0 |
| 3.15 | 0 | 0.19 | 1.62 | 1.21 | 0.85 | 0.02 |
| 3.25 | 0.01 | 0.10 | 1.44 | 0.75 | 1.20 | 0.12 |
| 3.35 | 0.05 | 0.06 | 1.12 | 0.54 | 1.19 | 0.52 |
| 3.45 | 0.24 | 0.03 | 0.99 | 0.61 | 1.15 | 1.38 |
| 3.55 | 0.71 | 0.02 | 0.75 | 0.89 | 0.95 | 2.14 |
| 3.65 | 1.64 | 0.02 | 0.60 | 1.23 | 0.79 | 3.42 |
| 3.75 | 2.96 | 0.03 | 0.62 | 1.67 | 0.54 | 4.02 |
| 3.85 | 4.37 | 0.06 | 0.51 | 2.03 | 0.38 | 4.73 |
| 3.95 | 5.08 | 0.12 | 0.49 | 2.19 | 0.27 | 5.30 |
| 4.05 | 4.80 | 0.27 | 0.47 | 2.11 | 0.16 | 5.65 |
| 4.15 | 3.85 | 0.53 | 0.44 | 1.89 | 0.11 | 4.93 |
| 4.25 | 2.47 | 0.88 | 0.41 | 1.54 | 0.08 | 4.76 |
| 4.35 | 1.45 | 1.48 | 0.41 | 1.27 | 0.08 | 3.95 |
| 4.45 | 0.71 | 2.23 | 0.36 | 0.99 | 0.12 | 3.67 |
| 4.55 | 0.34 | 2.76 | 0.30 | 0.95 | 0.18 | 3.03 |
| 4.65 | 0.13 | 3.13 | 0.29 | 0.95 | 0.26 | 2.82 |
| 4.75 | 0.06 | 3.10 | 0.26 | 0.96 | 0.42 | 2.72 |
| 4.85 | 0.03 | 2.67 | 0.25 | 0.95 | 0.53 | 2.10 |
| 4.95 | 0.04 | 1.98 | 0.22 | 0.87 | 0.61 | 1.98 |
| 5.05 | 0.08 | 1.30 | 0.25 | 0.79 | 0.70 | 1.90 |
| 5.15 | 0.16 | 0.78 | 0.29 | 0.73 | 0.72 | 1.81 |
| 5.25 | 0.31 | 0.43 | 0.39 | 0.66 | 0.73 | 1.62 |
| 5.35 | 0.53 | 0.23 | 0.48 | 0.64 | 0.74 | 1.37 |
| 5.45 | 0.80 | 0.15 | 0.62 | 0.70 | 0.71 | 1.44 |
| 5.55 | 1.03 | 0.19 | 0.74 | 0.76 | 0.67 | 1.40 |
| 5.65 | 1.14 | 0.33 | 0.93 | 0.82 | 0.65 | 1.23 |
| 5.75 | 1.08 | 0.58 | 1.00 | 0.91 | 0.68 | 1.12 |
| 5.85 | 0.81 | 0.97 | 1.15 | 1.01 | 0.68 | 1.16 |
| 5.95 | 0.60 | 1.31 | 1.21 | 1.15 | 0.66 | 1.14 |

At 1125 K:

| r (Å) | O–O | O–Na | O–Cs | Na–Na | Na–Cs | Cs–Cs |
| --- | --- | --- | --- | --- | --- | --- |
| 1.85 | 0 | 0.01 | 0 | 0 | 0 | 0 |
| 1.95 | 0 | 0.28 | 0 | 0 | 0 | 0 |
| 2.05 | 0 | 1.35 | 0 | 0.01 | 0 | 0 |
| 2.15 | 0 | 3.27 | 0 | 0.02 | 0 | 0 |
| 2.25 | 0 | 4.52 | 0.02 | 0.13 | 0 | 0 |
| 2.35 | 0 | 4.69 | 0.06 | 0.37 | 0 | 0 |
| 2.45 | 0 | 4.09 | 0.35 | 0.74 | 0.01 | 0 |
| 2.55 | 0 | 3.28 | 0.88 | 1.37 | 0 | 0 |
| 2.65 | 0 | 2.29 | 1.31 | 2.04 | 0.02 | 0 |
| 2.75 | 0 | 1.64 | 1.57 | 2.59 | 0.06 | 0 |
| 2.85 | 0 | 1.07 | 1.89 | 2.58 | 0.20 | 0 |
| 2.95 | 0 | 0.73 | 1.74 | 2.46 | 0.41 | 0 |
| 3.05 | 0 | 0.51 | 1.68 | 1.99 | 0.61 | 0 |
| 3.15 | 0.01 | 0.36 | 1.57 | 1.63 | 0.85 | 0.08 |
| 3.25 | 0.04 | 0.23 | 1.37 | 1.19 | 1.09 | 0.22 |
| 3.35 | 0.12 | 0.17 | 1.27 | 0.98 | 1.10 | 0.72 |
| 3.45 | 0.35 | 0.11 | 0.99 | 0.91 | 1.03 | 1.58 |
| 3.55 | 0.83 | 0.10 | 0.85 | 1.03 | 0.97 | 2.87 |
| 3.65 | 1.56 | 0.08 | 0.85 | 1.19 | 0.76 | 3.81 |
| 3.75 | 2.48 | 0.12 | 0.70 | 1.41 | 0.57 | 5.41 |
| 3.85 | 3.50 | 0.16 | 0.63 | 1.57 | 0.39 | 5.99 |
| 3.95 | 4.05 | 0.22 | 0.66 | 1.67 | 0.28 | 6.01 |
| 4.05 | 4.18 | 0.37 | 0.59 | 1.72 | 0.20 | 6.17 |
| 4.15 | 3.60 | 0.57 | 0.61 | 1.67 | 0.15 | 5.55 |
| 4.25 | 2.90 | 0.87 | 0.56 | 1.50 | 0.10 | 4.76 |
| 4.35 | 1.97 | 1.27 | 0.57 | 1.38 | 0.12 | 4.33 |
| 4.45 | 1.33 | 1.74 | 0.50 | 1.24 | 0.13 | 3.93 |
| 4.55 | 0.79 | 2.13 | 0.38 | 1.08 | 0.19 | 3.56 |
| 4.65 | 0.43 | 2.44 | 0.27 | 1.04 | 0.28 | 2.36 |
| 4.75 | 0.20 | 2.53 | 0.25 | 0.94 | 0.37 | 1.90 |
| 4.85 | 0.13 | 2.37 | 0.18 | 0.91 | 0.49 | 1.62 |
| 4.95 | 0.09 | 2.04 | 0.16 | 0.84 | 0.59 | 1.40 |
| 5.05 | 0.11 | 1.67 | 0.19 | 0.80 | 0.66 | 1.18 |
| 5.15 | 0.16 | 1.22 | 0.22 | 0.75 | 0.67 | 1.17 |
| 5.25 | 0.31 | 0.84 | 0.34 | 0.74 | 0.69 | 1.06 |
| 5.35 | 0.44 | 0.57 | 0.44 | 0.73 | 0.76 | 0.98 |
| 5.45 | 0.63 | 0.42 | 0.66 | 0.74 | 0.79 | 1.10 |
| 5.55 | 0.77 | 0.39 | 0.83 | 0.81 | 0.82 | 1.19 |
| 5.65 | 0.92 | 0.44 | 0.99 | 0.87 | 0.82 | 1.14 |
| 5.75 | 0.92 | 0.60 | 1.18 | 0.94 | 0.81 | 1.24 |
| 5.85 | 0.90 | 0.78 | 1.21 | 1.01 | 0.87 | 1.18 |
| 5.95 | 0.75 | 1.02 | 1.27 | 1.12 | 0.78 | 1.06 |

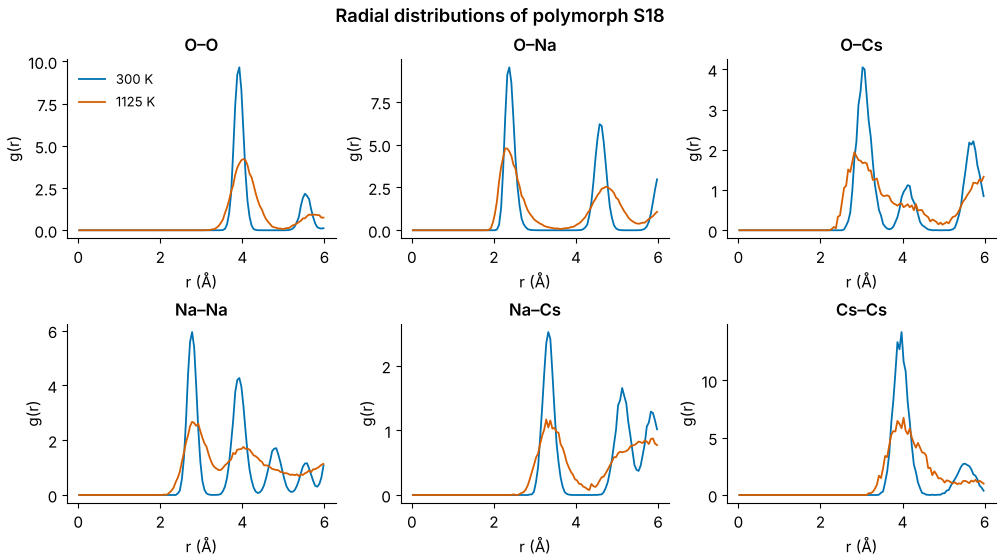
The radial distribution of each pair of elements in polymorph S18, at 300 and 1125 K.

The number of neighbours is the integral of 4πr²ρ g(r) out to the minimum after the first peak, on the finer steps. A peak under 0.8 doesn't count, and a pair is left out unless g(r), smoothed, then falls to under 1 and under 0.6 of the peak within the range gathered.

| T (K) | Pair | Peak (Å) | Height | Minimum (Å) | Of the second round the first | Of the first round the second |
| --- | --- | --- | --- | --- | --- | --- |
| 300 | O–O | 3.93 | 9.7 | 4.65 | 10.67 | 10.67 |
| 500 | O–O | 3.93 | 7.3 | 4.85 | 10.67 | 10.67 |
| 700 | O–O | 3.93 | 6.1 | 4.90 | 10.67 | 10.67 |
| 925 | O–O | 3.98 | 5.2 | 4.90 | 10.67 | 10.67 |
| 1125 | O–O | 4.03 | 4.2 | 5.00 | 10.69 | 10.69 |
| 300 | O–Na | 2.38 | 9.5 | 3.25 | 6.67 | 4.00 |
| 500 | O–Na | 2.38 | 7.4 | 3.60 | 6.67 | 4.00 |
| 700 | O–Na | 2.33 | 6.2 | 3.65 | 6.67 | 4.00 |
| 925 | O–Na | 2.33 | 5.6 | 3.65 | 6.66 | 4.00 |
| 1125 | O–Na | 2.27 | 4.8 | 3.65 | 6.67 | 4.00 |
| 300 | O–Cs | 3.03 | 4.0 | 3.70 | 1.33 | 4.00 |
| 500 | O–Cs | 2.98 | 3.1 | 3.70 | 1.33 | 3.98 |
| 700 | O–Cs | 2.98 | 2.6 | 3.80 | 1.35 | 4.04 |
| 925 | O–Cs | 2.93 | 2.3 | 5.00 | 1.86 | 5.59 |
| 1125 | O–Cs | 2.83 | 1.9 | 5.00 | 1.99 | 5.96 |
| 300 | Na–Na | 2.78 | 5.9 | 3.35 | 5.60 | 5.60 |
| 500 | Na–Na | 2.78 | 4.8 | 3.35 | 5.61 | 5.61 |
| 700 | Na–Na | 2.78 | 3.9 | 3.35 | 5.63 | 5.63 |
| 925 | Na–Na | 2.78 | 3.3 | 3.40 | 5.73 | 5.73 |
| 1125 | Na–Na | 2.78 | 2.7 | 3.45 | 5.93 | 5.93 |
| 300 | Na–Cs | 3.33 | 2.5 | 4.05 | 0.80 | 4.00 |
| 500 | Na–Cs | 3.33 | 2.0 | 4.25 | 0.80 | 4.00 |
| 700 | Na–Cs | 3.38 | 1.6 | 4.30 | 0.80 | 4.00 |
| 925 | Na–Cs | 3.28 | 1.3 | 4.30 | 0.80 | 3.98 |
| 1125 | Na–Cs | 3.28 | 1.2 | 4.30 | 0.79 | 3.96 |
| 300 | Cs–Cs | 3.98 | 14.2 | 4.80 | 8.00 | 8.00 |
| 500 | Cs–Cs | 3.98 | 11.0 | 4.80 | 8.01 | 8.01 |
| 700 | Cs–Cs | 3.98 | 9.1 | 4.85 | 8.03 | 8.03 |

### Vibrational spectra

Each element's spectrum is the power of the Fourier transform of its velocities, in overlapping windows of 4 ps, with the frequencies corrected for the time step. For comparison the 864 harmonic modes of the same box were found at 0 K by finite displacements, up to 13.6 THz, and none is imaginary beyond 0.3i THz. The difference between the two is from expansion and anharmonic motion.

The spectrum of O in 1/THz, smoothed by a Gaussian of σ = 0.15 THz, up to 15.6 THz and without the empty rows:

| THz | Harmonic | 300 K | 500 K | 700 K | 925 K | 1125 K |
| --- | --- | --- | --- | --- | --- | --- |
| 0.12 | 0.003 | 0.000 | 0.000 | 0.000 | 0.000 | 0.000 |
| 0.38 | 0.001 | 0.000 | 0.000 | 0.000 | 0.001 | 0.001 |
| 0.62 | 0.001 | 0.000 | 0.001 | 0.001 | 0.003 | 0.003 |
| 0.88 | 0.002 | 0.002 | 0.003 | 0.003 | 0.005 | 0.006 |
| 1.12 | 0.002 | 0.003 | 0.005 | 0.005 | 0.008 | 0.009 |
| 1.38 | 0.006 | 0.005 | 0.008 | 0.007 | 0.011 | 0.013 |
| 1.62 | 0.010 | 0.006 | 0.009 | 0.009 | 0.012 | 0.015 |
| 1.88 | 0.004 | 0.006 | 0.007 | 0.009 | 0.014 | 0.019 |
| 2.12 | 0.005 | 0.008 | 0.008 | 0.012 | 0.019 | 0.026 |
| 2.38 | 0.008 | 0.014 | 0.015 | 0.022 | 0.026 | 0.033 |
| 2.62 | 0.016 | 0.024 | 0.026 | 0.032 | 0.031 | 0.036 |
| 2.88 | 0.033 | 0.031 | 0.030 | 0.032 | 0.032 | 0.039 |
| 3.12 | 0.023 | 0.029 | 0.029 | 0.029 | 0.032 | 0.042 |
| 3.38 | 0.032 | 0.025 | 0.027 | 0.028 | 0.033 | 0.046 |
| 3.62 | 0.019 | 0.022 | 0.027 | 0.031 | 0.038 | 0.049 |
| 3.88 | 0.017 | 0.027 | 0.033 | 0.037 | 0.043 | 0.054 |
| 4.12 | 0.034 | 0.037 | 0.039 | 0.041 | 0.046 | 0.061 |
| 4.38 | 0.053 | 0.038 | 0.040 | 0.044 | 0.051 | 0.069 |
| 4.62 | 0.031 | 0.035 | 0.041 | 0.051 | 0.059 | 0.076 |
| 4.88 | 0.020 | 0.044 | 0.050 | 0.058 | 0.067 | 0.081 |
| 5.12 | 0.052 | 0.050 | 0.056 | 0.063 | 0.073 | 0.085 |
| 5.38 | 0.034 | 0.045 | 0.058 | 0.071 | 0.078 | 0.091 |
| 5.62 | 0.024 | 0.053 | 0.064 | 0.081 | 0.087 | 0.099 |
| 5.88 | 0.058 | 0.060 | 0.072 | 0.091 | 0.095 | 0.106 |
| 6.12 | 0.041 | 0.066 | 0.088 | 0.104 | 0.105 | 0.110 |
| 6.38 | 0.047 | 0.090 | 0.110 | 0.112 | 0.114 | 0.115 |
| 6.62 | 0.100 | 0.104 | 0.117 | 0.115 | 0.120 | 0.121 |
| 6.88 | 0.108 | 0.101 | 0.117 | 0.121 | 0.125 | 0.127 |
| 7.12 | 0.084 | 0.108 | 0.126 | 0.129 | 0.132 | 0.126 |
| 7.38 | 0.051 | 0.128 | 0.143 | 0.136 | 0.136 | 0.124 |
| 7.62 | 0.102 | 0.148 | 0.159 | 0.144 | 0.134 | 0.122 |
| 7.88 | 0.179 | 0.157 | 0.166 | 0.152 | 0.136 | 0.120 |
| 8.12 | 0.141 | 0.170 | 0.171 | 0.156 | 0.140 | 0.118 |
| 8.38 | 0.124 | 0.199 | 0.180 | 0.156 | 0.137 | 0.115 |
| 8.62 | 0.140 | 0.228 | 0.177 | 0.148 | 0.132 | 0.111 |
| 8.88 | 0.281 | 0.226 | 0.166 | 0.136 | 0.127 | 0.110 |
| 9.12 | 0.406 | 0.189 | 0.152 | 0.125 | 0.120 | 0.107 |
| 9.38 | 0.313 | 0.146 | 0.132 | 0.115 | 0.113 | 0.104 |
| 9.62 | 0.172 | 0.122 | 0.115 | 0.107 | 0.108 | 0.102 |
| 9.88 | 0.149 | 0.110 | 0.107 | 0.103 | 0.104 | 0.101 |
| 10.12 | 0.085 | 0.101 | 0.104 | 0.104 | 0.102 | 0.100 |
| 10.38 | 0.066 | 0.097 | 0.100 | 0.105 | 0.101 | 0.098 |
| 10.62 | 0.105 | 0.097 | 0.100 | 0.103 | 0.098 | 0.097 |
| 10.88 | 0.080 | 0.099 | 0.100 | 0.103 | 0.094 | 0.094 |
| 11.12 | 0.087 | 0.105 | 0.098 | 0.101 | 0.092 | 0.087 |
| 11.38 | 0.093 | 0.107 | 0.095 | 0.094 | 0.088 | 0.078 |
| 11.62 | 0.123 | 0.096 | 0.088 | 0.084 | 0.079 | 0.069 |
| 11.88 | 0.131 | 0.079 | 0.074 | 0.071 | 0.069 | 0.061 |
| 12.12 | 0.076 | 0.064 | 0.060 | 0.063 | 0.060 | 0.053 |
| 12.38 | 0.056 | 0.057 | 0.050 | 0.057 | 0.051 | 0.045 |
| 12.62 | 0.042 | 0.050 | 0.043 | 0.048 | 0.043 | 0.038 |
| 12.88 | 0.046 | 0.042 | 0.037 | 0.039 | 0.036 | 0.032 |
| 13.12 | 0.051 | 0.033 | 0.029 | 0.030 | 0.029 | 0.028 |
| 13.38 | 0.019 | 0.024 | 0.022 | 0.024 | 0.024 | 0.024 |
| 13.62 | 0.007 | 0.016 | 0.017 | 0.018 | 0.020 | 0.020 |
| 13.88 | 0.001 | 0.010 | 0.013 | 0.015 | 0.017 | 0.018 |
| 14.12 | 0.000 | 0.008 | 0.011 | 0.013 | 0.014 | 0.015 |
| 14.38 | 0.000 | 0.006 | 0.009 | 0.012 | 0.012 | 0.013 |
| 14.62 | 0.000 | 0.005 | 0.008 | 0.010 | 0.011 | 0.012 |
| 14.88 | 0.000 | 0.005 | 0.007 | 0.009 | 0.010 | 0.011 |
| 15.12 | 0.000 | 0.004 | 0.006 | 0.008 | 0.009 | 0.010 |
| 15.38 | 0.000 | 0.004 | 0.005 | 0.007 | 0.008 | 0.008 |
| 15.62 | 0.000 | 0.003 | 0.005 | 0.006 | 0.007 | 0.008 |

The spectrum of Na in 1/THz, smoothed by a Gaussian of σ = 0.15 THz, up to 15.6 THz and without the empty rows:

| THz | Harmonic | 300 K | 500 K | 700 K | 925 K | 1125 K |
| --- | --- | --- | --- | --- | --- | --- |
| 0.12 | 0.005 | 0.000 | 0.000 | 0.000 | 0.000 | 0.002 |
| 0.38 | 0.001 | 0.000 | 0.000 | 0.001 | 0.002 | 0.004 |
| 0.62 | 0.001 | 0.001 | 0.002 | 0.002 | 0.006 | 0.010 |
| 0.88 | 0.004 | 0.003 | 0.005 | 0.006 | 0.011 | 0.020 |
| 1.12 | 0.003 | 0.006 | 0.009 | 0.010 | 0.019 | 0.032 |
| 1.38 | 0.010 | 0.010 | 0.015 | 0.016 | 0.027 | 0.045 |
| 1.62 | 0.014 | 0.012 | 0.018 | 0.022 | 0.033 | 0.057 |
| 1.88 | 0.006 | 0.012 | 0.017 | 0.027 | 0.046 | 0.073 |
| 2.12 | 0.007 | 0.017 | 0.023 | 0.041 | 0.067 | 0.095 |
| 2.38 | 0.013 | 0.030 | 0.045 | 0.069 | 0.091 | 0.114 |
| 2.62 | 0.026 | 0.058 | 0.078 | 0.099 | 0.110 | 0.123 |
| 2.88 | 0.056 | 0.089 | 0.103 | 0.116 | 0.121 | 0.126 |
| 3.12 | 0.054 | 0.112 | 0.118 | 0.127 | 0.129 | 0.128 |
| 3.38 | 0.092 | 0.126 | 0.129 | 0.136 | 0.135 | 0.128 |
| 3.62 | 0.111 | 0.129 | 0.142 | 0.143 | 0.135 | 0.126 |
| 3.88 | 0.141 | 0.145 | 0.155 | 0.148 | 0.132 | 0.123 |
| 4.12 | 0.156 | 0.171 | 0.152 | 0.139 | 0.127 | 0.124 |
| 4.38 | 0.231 | 0.158 | 0.133 | 0.125 | 0.122 | 0.130 |
| 4.62 | 0.177 | 0.128 | 0.118 | 0.118 | 0.123 | 0.133 |
| 4.88 | 0.110 | 0.124 | 0.117 | 0.116 | 0.126 | 0.131 |
| 5.12 | 0.145 | 0.115 | 0.114 | 0.116 | 0.131 | 0.133 |
| 5.38 | 0.090 | 0.098 | 0.115 | 0.127 | 0.139 | 0.137 |
| 5.62 | 0.054 | 0.110 | 0.133 | 0.141 | 0.143 | 0.138 |
| 5.88 | 0.138 | 0.133 | 0.151 | 0.147 | 0.144 | 0.138 |
| 6.12 | 0.116 | 0.145 | 0.157 | 0.150 | 0.149 | 0.139 |
| 6.38 | 0.154 | 0.153 | 0.161 | 0.156 | 0.159 | 0.143 |
| 6.62 | 0.169 | 0.162 | 0.172 | 0.168 | 0.163 | 0.144 |
| 6.88 | 0.158 | 0.171 | 0.180 | 0.176 | 0.159 | 0.142 |
| 7.12 | 0.167 | 0.175 | 0.180 | 0.174 | 0.155 | 0.136 |
| 7.38 | 0.154 | 0.186 | 0.185 | 0.171 | 0.149 | 0.127 |
| 7.62 | 0.157 | 0.202 | 0.186 | 0.158 | 0.133 | 0.113 |
| 7.88 | 0.229 | 0.193 | 0.159 | 0.132 | 0.114 | 0.099 |
| 8.12 | 0.232 | 0.154 | 0.123 | 0.111 | 0.097 | 0.086 |
| 8.38 | 0.170 | 0.121 | 0.101 | 0.093 | 0.079 | 0.072 |
| 8.62 | 0.109 | 0.106 | 0.083 | 0.072 | 0.064 | 0.059 |
| 8.88 | 0.125 | 0.087 | 0.062 | 0.057 | 0.053 | 0.049 |
| 9.12 | 0.128 | 0.061 | 0.048 | 0.048 | 0.044 | 0.042 |
| 9.38 | 0.084 | 0.041 | 0.039 | 0.038 | 0.037 | 0.037 |
| 9.62 | 0.042 | 0.030 | 0.030 | 0.030 | 0.033 | 0.033 |
| 9.88 | 0.026 | 0.022 | 0.024 | 0.025 | 0.029 | 0.029 |
| 10.12 | 0.007 | 0.018 | 0.020 | 0.023 | 0.025 | 0.026 |
| 10.38 | 0.007 | 0.015 | 0.018 | 0.021 | 0.023 | 0.024 |
| 10.62 | 0.012 | 0.014 | 0.017 | 0.020 | 0.021 | 0.022 |
| 10.88 | 0.006 | 0.014 | 0.017 | 0.019 | 0.019 | 0.020 |
| 11.12 | 0.006 | 0.016 | 0.016 | 0.018 | 0.018 | 0.018 |
| 11.38 | 0.009 | 0.016 | 0.016 | 0.016 | 0.017 | 0.017 |
| 11.62 | 0.016 | 0.015 | 0.014 | 0.015 | 0.015 | 0.015 |
| 11.88 | 0.017 | 0.012 | 0.012 | 0.013 | 0.014 | 0.014 |
| 12.12 | 0.009 | 0.011 | 0.010 | 0.012 | 0.012 | 0.012 |
| 12.38 | 0.009 | 0.010 | 0.009 | 0.011 | 0.011 | 0.010 |
| 12.62 | 0.007 | 0.009 | 0.008 | 0.010 | 0.010 | 0.009 |
| 12.88 | 0.009 | 0.008 | 0.007 | 0.008 | 0.008 | 0.008 |
| 13.12 | 0.010 | 0.007 | 0.006 | 0.007 | 0.007 | 0.007 |
| 13.38 | 0.004 | 0.005 | 0.005 | 0.006 | 0.006 | 0.006 |
| 13.62 | 0.002 | 0.003 | 0.004 | 0.005 | 0.005 | 0.005 |
| 13.88 | 0.000 | 0.002 | 0.003 | 0.004 | 0.004 | 0.005 |
| 14.12 | 0.000 | 0.002 | 0.003 | 0.004 | 0.004 | 0.004 |
| 14.38 | 0.000 | 0.002 | 0.002 | 0.003 | 0.004 | 0.004 |
| 14.62 | 0.000 | 0.001 | 0.002 | 0.003 | 0.003 | 0.003 |
| 14.88 | 0.000 | 0.001 | 0.002 | 0.003 | 0.003 | 0.003 |
| 15.12 | 0.000 | 0.001 | 0.002 | 0.002 | 0.003 | 0.003 |
| 15.38 | 0.000 | 0.001 | 0.002 | 0.002 | 0.002 | 0.003 |
| 15.62 | 0.000 | 0.001 | 0.001 | 0.002 | 0.002 | 0.002 |

The spectrum of Cs in 1/THz, smoothed by a Gaussian of σ = 0.15 THz, up to 15.6 THz and without the empty rows:

| THz | Harmonic | 300 K | 500 K | 700 K | 925 K | 1125 K |
| --- | --- | --- | --- | --- | --- | --- |
| 0.12 | 0.118 | 0.002 | 0.003 | 0.004 | 0.034 | 0.014 |
| 0.38 | 0.230 | 0.030 | 0.032 | 0.039 | 0.158 | 0.083 |
| 0.62 | 0.167 | 0.122 | 0.130 | 0.170 | 0.262 | 0.234 |
| 0.88 | 0.104 | 0.208 | 0.220 | 0.295 | 0.277 | 0.380 |
| 1.12 | 0.147 | 0.305 | 0.354 | 0.386 | 0.431 | 0.533 |
| 1.38 | 0.559 | 0.521 | 0.639 | 0.577 | 0.627 | 0.649 |
| 1.62 | 0.605 | 0.635 | 0.728 | 0.679 | 0.656 | 0.577 |
| 1.88 | 0.619 | 0.585 | 0.569 | 0.568 | 0.531 | 0.432 |
| 2.12 | 0.693 | 0.556 | 0.438 | 0.421 | 0.324 | 0.306 |
| 2.38 | 0.448 | 0.459 | 0.318 | 0.277 | 0.174 | 0.194 |
| 2.62 | 0.086 | 0.237 | 0.173 | 0.142 | 0.107 | 0.125 |
| 2.88 | 0.017 | 0.073 | 0.078 | 0.080 | 0.074 | 0.086 |
| 3.12 | 0.004 | 0.034 | 0.052 | 0.061 | 0.056 | 0.063 |
| 3.38 | 0.018 | 0.027 | 0.039 | 0.047 | 0.044 | 0.049 |
| 3.62 | 0.012 | 0.022 | 0.029 | 0.036 | 0.036 | 0.039 |
| 3.88 | 0.009 | 0.022 | 0.026 | 0.031 | 0.029 | 0.032 |
| 4.12 | 0.022 | 0.023 | 0.023 | 0.026 | 0.022 | 0.026 |
| 4.38 | 0.017 | 0.018 | 0.017 | 0.020 | 0.018 | 0.021 |
| 4.62 | 0.008 | 0.014 | 0.016 | 0.017 | 0.016 | 0.019 |
| 4.88 | 0.009 | 0.015 | 0.015 | 0.014 | 0.015 | 0.016 |
| 5.12 | 0.015 | 0.014 | 0.013 | 0.013 | 0.013 | 0.014 |
| 5.38 | 0.009 | 0.009 | 0.010 | 0.012 | 0.011 | 0.012 |
| 5.62 | 0.007 | 0.008 | 0.009 | 0.011 | 0.010 | 0.011 |
| 5.88 | 0.009 | 0.008 | 0.009 | 0.009 | 0.008 | 0.010 |
| 6.12 | 0.005 | 0.006 | 0.007 | 0.007 | 0.007 | 0.008 |
| 6.38 | 0.003 | 0.005 | 0.006 | 0.006 | 0.007 | 0.008 |
| 6.62 | 0.003 | 0.004 | 0.005 | 0.006 | 0.006 | 0.007 |
| 6.88 | 0.003 | 0.004 | 0.004 | 0.005 | 0.005 | 0.006 |
| 7.12 | 0.003 | 0.003 | 0.004 | 0.005 | 0.004 | 0.005 |
| 7.38 | 0.003 | 0.003 | 0.004 | 0.004 | 0.004 | 0.004 |
| 7.62 | 0.002 | 0.003 | 0.003 | 0.004 | 0.003 | 0.003 |
| 7.88 | 0.003 | 0.003 | 0.003 | 0.003 | 0.003 | 0.003 |
| 8.12 | 0.002 | 0.002 | 0.002 | 0.002 | 0.002 | 0.002 |
| 8.38 | 0.001 | 0.002 | 0.002 | 0.002 | 0.002 | 0.002 |
| 8.62 | 0.001 | 0.001 | 0.001 | 0.002 | 0.002 | 0.002 |
| 8.88 | 0.001 | 0.001 | 0.001 | 0.001 | 0.002 | 0.002 |
| 9.12 | 0.001 | 0.001 | 0.001 | 0.001 | 0.001 | 0.001 |
| 9.38 | 0.001 | 0.001 | 0.001 | 0.001 | 0.001 | 0.001 |
| 9.62 | 0.001 | 0.001 | 0.001 | 0.001 | 0.001 | 0.001 |
| 9.88 | 0.001 | 0.001 | 0.001 | 0.001 | 0.001 | 0.001 |
| 10.12 | 0.000 | 0.001 | 0.001 | 0.001 | 0.001 | 0.001 |
| 10.38 | 0.000 | 0.001 | 0.001 | 0.001 | 0.001 | 0.001 |
| 10.62 | 0.001 | 0.001 | 0.001 | 0.001 | 0.001 | 0.001 |
| 10.88 | 0.000 | 0.001 | 0.001 | 0.001 | 0.001 | 0.001 |
| 11.12 | 0.001 | 0.001 | 0.001 | 0.001 | 0.001 | 0.001 |
| 11.38 | 0.000 | 0.000 | 0.000 | 0.001 | 0.001 | 0.001 |
| 11.62 | 0.000 | 0.000 | 0.000 | 0.000 | 0.001 | 0.001 |

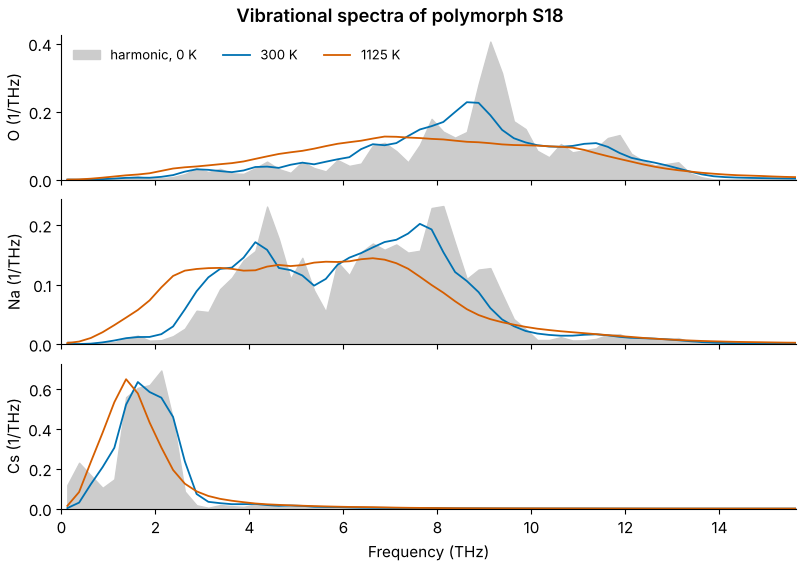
Each element's vibrational spectrum in polymorph S18, from its velocities at 300 and 1125 K, over the harmonic spectrum of the same box at 0 K (grey). Each curve has an area of 1.

Each element's mean frequency is the first moment of its spectrum before smoothing, from 0.2 THz to a quarter above the highest harmonic mode. Broad tails count in it, so it can rise while the peaks fall. The table has it in THz, with the error from the scatter between parts of the run, and its change from the harmonic one.

| Element | Harmonic | 300 K | 500 K | 700 K | 925 K | 1125 K |
| --- | --- | --- | --- | --- | --- | --- |
| O | 8.79 | 8.62 ± 0.04 (−2.0%) | 8.46 ± 0.02 (−3.8%) | 8.39 ± 0.02 (−4.6%) | 8.23 ± 0.01 (−6.3%) | 7.99 ± 0.02 (−9.1%) |
| Na | 6.46 | 6.25 ± 0.03 (−3.2%) | 6.12 ± 0.02 (−5.3%) | 6.02 ± 0.02 (−6.9%) | 5.86 ± 0.01 (−9.3%) | 5.65 ± 0.02 (−12.6%) |
| Cs | 1.77 | 1.96 ± 0.02 (+10.3%) | 1.91 ± 0.01 (+7.7%) | 1.90 ± 0.02 (+6.9%) | 1.77 ± 0.02 (−0.3%) | 1.81 ± 0.01 (+1.8%) |

In the heating the potential warned, for 3% of the configurations, that two atoms were unusually close.

In the runs beside the melt the potential warned, for 7% of the configurations, that two atoms were unusually close.

## Ion migration in CsNa5O3, polymorph S18

Barriers to a vacancy's hops by the climbing-image nudged elastic band, and its diffusion by molecular dynamics, in a learned interatomic potential that is given the cell's charge. It asks whether any ion moves easily enough to conduct. Only single vacancies are followed. Interstitials, the cost of making a vacancy, its trapping by dopants, grain boundaries and electronic conduction are left out, and the nuclei are classical. Runs with vacancies were made only for Na, which needn't be the most mobile ion. One hop of Na was checked in DFT.

### The cell

The hops below are between the numbered atoms of the cell as the potential relaxed it.

Relaxed again in the learned potential, the cell has 18 atoms, with a = 3.873, b = 3.881 and c = 19.996 Å, α = 90.0°, β = 95.5° and γ = 90.0°. Its volume is 16.620 Å³ per atom, 1.1% more than in r²SCAN+rVV10. This is the smallest cell with its shortest edges, and all directions below refer to it.

(This table is printed above, under “Molecular dynamics of CsNa5O3, polymorph S18”.)

### Hops of an Na vacancy

Taking out one Na ion leaves a cell of charge -1, by the nominal charges, and that was given to the potential. The box was 3×3×1 cells, with 162 sites and a width of 11.6 Å. All energies are differences at one charge. In P2_1/m the cell's 10 Na sites are of 5 kinds, with 76 distinct hops of up to 6.5 Å. The shortest, and any others needed to join the sites, were calculated, 30 in all. A longer hop, or a way through another element's sites, can be easier, so the barriers below are upper bounds in that respect.

For each hop both ends were relaxed, and a band of seven images between them was relaxed with its highest image climbing to the saddle, until no nudged force was over 0.03 eV/Å. Each band follows, with the moving ion's fractional coordinates. Energies are measured from the lowest point of all the bands, which is the vacancy's lowest form and can lie between two sites. A band can settle on a ridge or fail to converge, so those that failed, and those within 0.25 eV of the highest crossing, were tried twice more from other starts. The lowest is kept.

Hop 1 takes the ion from the site of atom 13 in cell [0 0 0] to that of atom 11. At the highest image its neighbours are O at 2.14, O at 2.14, Na at 2.95, Na at 2.95, Na at 2.95, Na at 2.95 Å. The tries that converged had saddles at 0.308, 0.308 and 0.309 eV.

| Path (Å) | x | y | z | Energy (eV) |
| --- | --- | --- | --- | --- |
| 0.00 | 0.621 | 0.750 | 0.739 | 0.002 |
| 0.37 | 0.626 | 0.750 | 0.751 | 0.044 |
| 0.73 | 0.633 | 0.750 | 0.767 | 0.164 |
| 1.09 | 0.641 | 0.750 | 0.783 | 0.269 |
| 1.44 | 0.649 | 0.750 | 0.799 | 0.308 |
| 1.75 | 0.656 | 0.750 | 0.813 | 0.267 |
| 2.04 | 0.663 | 0.750 | 0.826 | 0.195 |
| 2.33 | 0.670 | 0.750 | 0.838 | 0.136 |
| 2.61 | 0.673 | 0.750 | 0.846 | 0.121 |

Hop 2 takes the ion from the site of atom 12 in cell [0 0 0] to that of atom 7. At the highest image its neighbours are O at 2.13, O at 2.14, Na at 2.97, Na at 2.97, Na at 2.97, Na at 2.97 Å. The tries that converged had saddles at 0.309, 0.310 and 0.309 eV.

| Path (Å) | x | y | z | Energy (eV) |
| --- | --- | --- | --- | --- |
| 0.00 | 0.120 | 0.249 | 0.739 | 0.000 |
| 0.29 | 0.126 | 0.250 | 0.749 | 0.031 |
| 0.58 | 0.132 | 0.250 | 0.761 | 0.118 |
| 0.84 | 0.138 | 0.250 | 0.773 | 0.210 |
| 1.10 | 0.143 | 0.250 | 0.785 | 0.277 |
| 1.36 | 0.149 | 0.250 | 0.796 | 0.309 |
| 1.75 | 0.158 | 0.250 | 0.814 | 0.261 |
| 2.14 | 0.167 | 0.250 | 0.831 | 0.165 |
| 2.53 | 0.174 | 0.250 | 0.846 | 0.119 |

Hop 3 takes the ion from the site of atom 13 in cell [−1 −1 0] to that of atom 12. At the highest image its neighbours are O at 2.18, O at 2.19, Na at 2.99, Na at 3.02, Na at 3.03, Na at 3.04 Å. The tries that converged had saddles at 0.314, 0.315 and 0.314 eV.

| Path (Å) | x | y | z | Energy (eV) |
| --- | --- | --- | --- | --- |
| 0.00 | -0.337 | -0.212 | 0.724 | 0.119 |
| 0.51 | -0.329 | -0.203 | 0.723 | 0.102 |
| 1.04 | -0.290 | -0.163 | 0.720 | 0.117 |
| 1.55 | -0.207 | -0.090 | 0.720 | 0.241 |
| 2.06 | -0.122 | -0.009 | 0.720 | 0.314 |
| 2.54 | -0.047 | 0.071 | 0.721 | 0.252 |
| 3.01 | 0.017 | 0.147 | 0.721 | 0.152 |
| 3.49 | 0.056 | 0.187 | 0.722 | 0.121 |
| 3.97 | 0.074 | 0.198 | 0.724 | 0.121 |

Hop 4 takes the ion from the site of atom 10 in cell [−1 −1 −1] to that of atom 9. At the highest image its neighbours are O at 2.16, O at 2.16, Na at 2.99, Na at 2.99, Na at 3.00, Na at 3.00 Å. The tries that converged had saddles at 0.253, 0.252 and 0.252 eV.

| Path (Å) | x | y | z | Energy (eV) |
| --- | --- | --- | --- | --- |
| 0.00 | -0.198 | -0.196 | 0.000 | 0.006 |
| 0.32 | -0.158 | -0.159 | 0.000 | 0.033 |
| 0.64 | -0.109 | -0.110 | 0.000 | 0.115 |
| 0.96 | -0.058 | -0.059 | 0.000 | 0.202 |
| 1.28 | -0.004 | -0.005 | 0.000 | 0.252 |
| 1.61 | 0.051 | 0.049 | 0.000 | 0.215 |
| 1.95 | 0.105 | 0.103 | 0.000 | 0.125 |
| 2.28 | 0.157 | 0.156 | 0.000 | 0.036 |
| 2.62 | 0.198 | 0.197 | 0.000 | 0.006 |

Hop 5 takes the ion from the site of atom 11 in cell [0 −1 0] to that of atom 7. At the highest image its neighbours are O at 2.16, O at 2.16, Na at 2.97, Na at 2.98, Na at 2.99, Na at 2.99 Å. The tries that converged had saddles at 0.244, 0.245 and 0.244 eV.

| Path (Å) | x | y | z | Energy (eV) |
| --- | --- | --- | --- | --- |
| 0.00 | 0.630 | -0.199 | 0.862 | 0.001 |
| 0.34 | 0.584 | -0.152 | 0.861 | 0.038 |
| 0.68 | 0.531 | -0.099 | 0.861 | 0.129 |
| 1.01 | 0.477 | -0.047 | 0.861 | 0.213 |
| 1.32 | 0.426 | 0.005 | 0.861 | 0.244 |
| 1.64 | 0.372 | 0.059 | 0.861 | 0.195 |
| 1.96 | 0.322 | 0.109 | 0.861 | 0.111 |
| 2.26 | 0.274 | 0.156 | 0.861 | 0.031 |
| 2.57 | 0.234 | 0.197 | 0.861 | 0.002 |

Hop 6 takes the ion from the site of atom 14 in cell [1 0 0] to that of atom 8. At the highest image its neighbours are O at 2.16, O at 2.16, Na at 2.98, Na at 2.98, Na at 2.99, Na at 3.00 Å. The tries that converged had saddles at 0.245, 0.244 and 0.244 eV.

| Path (Å) | x | y | z | Energy (eV) |
| --- | --- | --- | --- | --- |
| 0.00 | 1.266 | 0.303 | 0.139 | 0.002 |
| 0.35 | 1.226 | 0.342 | 0.139 | 0.028 |
| 0.70 | 1.173 | 0.394 | 0.139 | 0.117 |
| 1.03 | 1.120 | 0.447 | 0.139 | 0.204 |
| 1.35 | 1.068 | 0.500 | 0.139 | 0.244 |
| 1.71 | 1.008 | 0.559 | 0.139 | 0.195 |
| 2.05 | 0.953 | 0.614 | 0.139 | 0.101 |
| 2.38 | 0.903 | 0.664 | 0.139 | 0.021 |
| 2.69 | 0.869 | 0.699 | 0.138 | 0.002 |

Hop 7 takes the ion from the site of atom 10 in cell [0 −1 −1] to that of atom 9. At the highest image its neighbours are O at 2.16, O at 2.16, Na at 2.99, Na at 2.99, Na at 3.00, Na at 3.00 Å. The tries that converged had saddles at 0.253, 0.253 and 0.253 eV.

| Path (Å) | x | y | z | Energy (eV) |
| --- | --- | --- | --- | --- |
| 0.00 | 0.698 | -0.197 | 0.000 | 0.006 |
| 0.26 | 0.669 | -0.169 | 0.000 | 0.021 |
| 0.52 | 0.631 | -0.130 | 0.000 | 0.079 |
| 0.78 | 0.589 | -0.089 | 0.000 | 0.153 |
| 1.04 | 0.547 | -0.046 | 0.000 | 0.219 |
| 1.30 | 0.503 | -0.003 | 0.000 | 0.253 |
| 1.72 | 0.433 | 0.066 | 0.000 | 0.190 |
| 2.16 | 0.364 | 0.136 | 0.000 | 0.068 |
| 2.61 | 0.303 | 0.197 | 0.000 | 0.005 |

Hop 8 takes the ion from the site of atom 16 in cell [0 −1 0] to that of atom 15. At the highest image its neighbours are O at 2.18, O at 2.19, Na at 3.00, Na at 3.02, Na at 3.03, Na at 3.03 Å. The tries that converged had saddles at 0.316, 0.314 and 0.313 eV.

| Path (Å) | x | y | z | Energy (eV) |
| --- | --- | --- | --- | --- |
| 0.00 | 0.849 | -0.198 | 0.276 | 0.122 |
| 0.46 | 0.831 | -0.181 | 0.277 | 0.120 |
| 0.95 | 0.794 | -0.145 | 0.279 | 0.152 |
| 1.43 | 0.728 | -0.070 | 0.280 | 0.254 |
| 1.90 | 0.654 | 0.010 | 0.280 | 0.313 |
| 2.44 | 0.564 | 0.095 | 0.280 | 0.230 |
| 2.97 | 0.479 | 0.170 | 0.280 | 0.107 |
| 3.50 | 0.447 | 0.202 | 0.277 | 0.105 |
| 4.02 | 0.438 | 0.212 | 0.276 | 0.119 |

Hop 9 takes the ion from the site of atom 9 in cell [0 0 1] to that of atom 7. At the highest image its neighbours are O at 2.15, O at 2.15, Na at 2.99, Na at 2.99, Na at 2.99, Na at 2.99 Å. The tries that converged had saddles at 0.241, 0.240 and 0.240 eV.

| Path (Å) | x | y | z | Energy (eV) |
| --- | --- | --- | --- | --- |
| 0.00 | 0.242 | 0.251 | 0.986 | 0.001 |
| 0.34 | 0.236 | 0.251 | 0.974 | 0.030 |
| 0.67 | 0.229 | 0.251 | 0.960 | 0.118 |
| 1.01 | 0.222 | 0.251 | 0.945 | 0.206 |
| 1.34 | 0.214 | 0.251 | 0.930 | 0.240 |
| 1.67 | 0.206 | 0.251 | 0.914 | 0.191 |
| 2.00 | 0.199 | 0.251 | 0.900 | 0.107 |
| 2.31 | 0.192 | 0.251 | 0.887 | 0.029 |
| 2.63 | 0.189 | 0.250 | 0.876 | 0.006 |

Hop 10 takes the ion from the site of atom 14 in cell [0 0 0] to that of atom 9. At the highest image its neighbours are O at 2.14, O at 2.14, Na at 3.00, Na at 3.00, Na at 3.00, Na at 3.00 Å. The tries that converged had saddles at 0.243, 0.243 and 0.243 eV.

| Path (Å) | x | y | z | Energy (eV) |
| --- | --- | --- | --- | --- |
| 0.00 | 0.311 | 0.249 | 0.124 | 0.006 |
| 0.33 | 0.305 | 0.248 | 0.113 | 0.032 |
| 0.66 | 0.298 | 0.249 | 0.098 | 0.117 |
| 1.00 | 0.291 | 0.249 | 0.083 | 0.203 |
| 1.33 | 0.284 | 0.249 | 0.068 | 0.243 |
| 1.64 | 0.277 | 0.249 | 0.054 | 0.201 |
| 1.97 | 0.269 | 0.249 | 0.039 | 0.114 |
| 2.29 | 0.262 | 0.248 | 0.026 | 0.030 |
| 2.62 | 0.257 | 0.250 | 0.014 | 0.001 |

Hop 11 takes the ion from the site of atom 12 in cell [1 0 0] to that of atom 11. At the highest image its neighbours are O at 2.24, Na at 2.31, Na at 2.34, Na at 2.69, Na at 2.70, O at 2.71 Å.

| Path (Å) | x | y | z | Energy (eV) |
| --- | --- | --- | --- | --- |
| 0.00 | 1.112 | 0.241 | 0.724 | 0.001 |
| 0.84 | 1.121 | 0.266 | 0.727 | 0.031 |
| 1.67 | 1.116 | 0.396 | 0.745 | 0.445 |
| 2.51 | 1.097 | 0.542 | 0.768 | 1.013 |
| 3.34 | 1.038 | 0.666 | 0.792 | 1.325 |
| 4.46 | 0.884 | 0.729 | 0.827 | 0.817 |
| 5.58 | 0.710 | 0.744 | 0.857 | 0.130 |
| 6.72 | 0.665 | 0.748 | 0.864 | 0.100 |
| 7.86 | 0.675 | 0.745 | 0.862 | 0.119 |

Hop 12 takes the ion from the site of atom 16 in cell [0 −1 0] to that of atom 14. At the highest image its neighbours are O at 2.24, Na at 2.31, Na at 2.34, Na at 2.69, Na at 2.70, O at 2.71 Å.

| Path (Å) | x | y | z | Energy (eV) |
| --- | --- | --- | --- | --- |
| 0.00 | 0.888 | -0.257 | 0.276 | 0.001 |
| 0.81 | 0.891 | -0.225 | 0.272 | 0.047 |
| 1.63 | 0.867 | -0.095 | 0.254 | 0.479 |
| 2.44 | 0.825 | 0.047 | 0.231 | 1.028 |
| 3.25 | 0.743 | 0.167 | 0.208 | 1.326 |
| 4.36 | 0.557 | 0.230 | 0.173 | 0.824 |
| 5.47 | 0.355 | 0.245 | 0.144 | 0.136 |
| 6.60 | 0.301 | 0.249 | 0.136 | 0.099 |
| 7.73 | 0.314 | 0.245 | 0.138 | 0.119 |

Hop 13 takes the ion from the site of atom 7 in cell [−1 0 0] to that of atom 7. At the highest image its neighbours are O at 2.24, Na at 2.30, Na at 2.30, Na at 2.72, Na at 2.74, O at 2.75 Å.

| Path (Å) | x | y | z | Energy (eV) |
| --- | --- | --- | --- | --- |
| 0.00 | -0.823 | 0.250 | 0.860 | 0.002 |
| 0.67 | -0.721 | 0.250 | 0.871 | 0.221 |
| 1.34 | -0.588 | 0.250 | 0.886 | 0.711 |
| 2.01 | -0.442 | 0.250 | 0.898 | 1.189 |
| 2.65 | -0.293 | 0.250 | 0.903 | 1.407 |
| 3.32 | -0.146 | 0.250 | 0.897 | 1.148 |
| 3.97 | -0.016 | 0.250 | 0.885 | 0.667 |
| 4.63 | 0.099 | 0.250 | 0.871 | 0.200 |
| 5.27 | 0.183 | 0.249 | 0.860 | 0.001 |

Hop 14 takes the ion from the site of atom 9 in cell [−1 0 0] to that of atom 9. At the highest image its neighbours are O at 2.24, Na at 2.31, Na at 2.31, Na at 2.71, Na at 2.74, O at 2.75 Å.

| Path (Å) | x | y | z | Energy (eV) |
| --- | --- | --- | --- | --- |
| 0.00 | -0.752 | 0.250 | 0.002 | 0.006 |
| 0.65 | -0.667 | 0.250 | -0.010 | 0.205 |
| 1.30 | -0.552 | 0.250 | -0.024 | 0.673 |
| 1.95 | -0.421 | 0.250 | -0.036 | 1.151 |
| 2.61 | -0.276 | 0.250 | -0.042 | 1.403 |
| 3.26 | -0.128 | 0.250 | -0.037 | 1.192 |
| 3.92 | 0.017 | 0.250 | -0.025 | 0.717 |
| 4.59 | 0.152 | 0.250 | -0.010 | 0.224 |
| 5.25 | 0.254 | 0.250 | 0.002 | 0.005 |

Hop 15 takes the ion from the site of atom 11 in cell [−1 0 0] to that of atom 11. At the highest image its neighbours are O at 2.26, Na at 2.31, Na at 2.31, Na at 2.68, Na at 2.68, O at 2.77 Å.

| Path (Å) | x | y | z | Energy (eV) |
| --- | --- | --- | --- | --- |
| 0.00 | -0.320 | 0.749 | 0.863 | 0.002 |
| 0.66 | -0.232 | 0.750 | 0.851 | 0.207 |
| 1.33 | -0.114 | 0.751 | 0.836 | 0.681 |
| 1.99 | 0.016 | 0.750 | 0.824 | 1.134 |
| 2.65 | 0.160 | 0.751 | 0.818 | 1.348 |
| 3.31 | 0.311 | 0.751 | 0.824 | 1.138 |
| 3.97 | 0.453 | 0.751 | 0.836 | 0.689 |
| 4.62 | 0.582 | 0.750 | 0.850 | 0.226 |
| 5.28 | 0.685 | 0.750 | 0.863 | 0.001 |

Hop 16 takes the ion from the site of atom 12 in cell [−1 0 0] to that of atom 12. At the highest image its neighbours are O at 2.26, Na at 2.28, Na at 2.28, O at 2.65, O at 2.67, O at 2.86 Å.

| Path (Å) | x | y | z | Energy (eV) |
| --- | --- | --- | --- | --- |
| 0.00 | -0.884 | 0.250 | 0.725 | 0.119 |
| 1.19 | -0.893 | 0.250 | 0.727 | 0.091 |
| 2.37 | -0.853 | 0.250 | 0.723 | 0.301 |
| 3.55 | -0.674 | 0.250 | 0.700 | 1.137 |
| 4.72 | -0.432 | 0.252 | 0.682 | 1.732 |
| 5.83 | -0.204 | 0.251 | 0.690 | 1.199 |
| 6.94 | 0.001 | 0.251 | 0.714 | 0.379 |
| 8.04 | 0.095 | 0.250 | 0.727 | 0.087 |
| 9.14 | 0.110 | 0.251 | 0.725 | 0.119 |

Hop 17 takes the ion from the site of atom 13 in cell [−1 0 0] to that of atom 13. At the highest image its neighbours are O at 2.25, Na at 2.30, Na at 2.30, Na at 2.75, O at 2.76, O at 2.76 Å.

| Path (Å) | x | y | z | Energy (eV) |
| --- | --- | --- | --- | --- |
| 0.00 | -0.399 | 0.750 | 0.723 | 0.121 |
| 0.66 | -0.290 | 0.750 | 0.732 | 0.358 |
| 1.31 | -0.154 | 0.750 | 0.745 | 0.872 |
| 1.95 | -0.011 | 0.750 | 0.755 | 1.345 |
| 2.58 | 0.137 | 0.750 | 0.760 | 1.561 |
| 3.23 | 0.283 | 0.750 | 0.755 | 1.306 |
| 3.85 | 0.413 | 0.750 | 0.744 | 0.829 |
| 4.47 | 0.529 | 0.750 | 0.731 | 0.345 |
| 5.10 | 0.623 | 0.749 | 0.722 | 0.121 |

Hop 18 takes the ion from the site of atom 13 in cell [−1 −1 0] to that of atom 7. At the highest image its neighbours are O at 2.23, Na at 2.30, Na at 2.33, Na at 2.70, Na at 2.71, O at 2.73 Å.

| Path (Å) | x | y | z | Energy (eV) |
| --- | --- | --- | --- | --- |
| 0.00 | -0.395 | -0.249 | 0.724 | 0.001 |
| 0.66 | -0.294 | -0.241 | 0.736 | 0.202 |
| 1.32 | -0.170 | -0.227 | 0.753 | 0.663 |
| 1.98 | -0.046 | -0.197 | 0.772 | 1.135 |
| 2.64 | 0.056 | -0.138 | 0.792 | 1.376 |
| 3.29 | 0.116 | -0.049 | 0.813 | 1.181 |
| 3.94 | 0.148 | 0.060 | 0.832 | 0.744 |
| 4.60 | 0.166 | 0.172 | 0.850 | 0.300 |
| 5.26 | 0.177 | 0.256 | 0.862 | 0.121 |

Hop 19 takes the ion from the site of atom 13 in cell [0 −1 0] to that of atom 7. At the highest image its neighbours are O at 2.24, Na at 2.31, Na at 2.33, Na at 2.69, Na at 2.71, O at 2.72 Å.

| Path (Å) | x | y | z | Energy (eV) |
| --- | --- | --- | --- | --- |
| 0.00 | 0.621 | -0.249 | 0.724 | 0.001 |
| 0.66 | 0.529 | -0.242 | 0.736 | 0.215 |
| 1.32 | 0.422 | -0.227 | 0.754 | 0.683 |
| 1.97 | 0.320 | -0.196 | 0.772 | 1.142 |
| 2.63 | 0.236 | -0.137 | 0.792 | 1.379 |
| 3.29 | 0.198 | -0.048 | 0.813 | 1.173 |
| 3.95 | 0.186 | 0.062 | 0.833 | 0.728 |
| 4.59 | 0.185 | 0.171 | 0.849 | 0.299 |
| 5.24 | 0.188 | 0.256 | 0.862 | 0.121 |

Hop 20 takes the ion from the site of atom 7 in cell [0 −1 0] to that of atom 7. At the highest image its neighbours are O at 2.26, Na at 2.31, Na at 2.31, Na at 2.67, Na at 2.70, O at 2.75 Å.

| Path (Å) | x | y | z | Energy (eV) |
| --- | --- | --- | --- | --- |
| 0.00 | 0.182 | -0.754 | 0.863 | 0.001 |
| 0.65 | 0.177 | -0.662 | 0.851 | 0.200 |
| 1.31 | 0.169 | -0.540 | 0.837 | 0.662 |
| 1.97 | 0.163 | -0.405 | 0.824 | 1.122 |
| 2.63 | 0.159 | -0.257 | 0.818 | 1.356 |
| 3.29 | 0.162 | -0.111 | 0.823 | 1.163 |
| 3.96 | 0.168 | 0.028 | 0.836 | 0.707 |
| 4.63 | 0.176 | 0.155 | 0.851 | 0.224 |
| 5.30 | 0.182 | 0.252 | 0.863 | 0.001 |

Hop 21 takes the ion from the site of atom 9 in cell [0 −1 0] to that of atom 9. At the highest image its neighbours are O at 2.24, Na at 2.30, Na at 2.30, Na at 2.72, Na at 2.74, O at 2.75 Å.

| Path (Å) | x | y | z | Energy (eV) |
| --- | --- | --- | --- | --- |
| 0.00 | 0.249 | -0.753 | -0.002 | 0.006 |
| 0.67 | 0.255 | -0.656 | 0.010 | 0.225 |
| 1.34 | 0.262 | -0.529 | 0.025 | 0.718 |
| 2.00 | 0.268 | -0.391 | 0.037 | 1.194 |
| 2.65 | 0.271 | -0.245 | 0.042 | 1.412 |
| 3.32 | 0.268 | -0.095 | 0.036 | 1.153 |
| 3.97 | 0.262 | 0.043 | 0.024 | 0.667 |
| 4.62 | 0.255 | 0.162 | 0.010 | 0.203 |
| 5.25 | 0.249 | 0.252 | -0.002 | 0.005 |

Hop 22 takes the ion from the site of atom 11 in cell [0 −1 0] to that of atom 11. At the highest image its neighbours are O at 2.24, Na at 2.30, Na at 2.30, Na at 2.72, Na at 2.74, O at 2.75 Å.

| Path (Å) | x | y | z | Energy (eV) |
| --- | --- | --- | --- | --- |
| 0.00 | 0.679 | -0.252 | 0.860 | 0.002 |
| 0.67 | 0.686 | -0.155 | 0.872 | 0.229 |
| 1.34 | 0.693 | -0.029 | 0.886 | 0.719 |
| 2.00 | 0.699 | 0.109 | 0.898 | 1.198 |
| 2.64 | 0.701 | 0.254 | 0.903 | 1.417 |
| 3.31 | 0.698 | 0.404 | 0.897 | 1.156 |
| 3.97 | 0.692 | 0.541 | 0.885 | 0.670 |
| 4.62 | 0.685 | 0.662 | 0.871 | 0.201 |
| 5.27 | 0.681 | 0.753 | 0.860 | 0.001 |

Hop 23 takes the ion from the site of atom 12 in cell [0 −1 0] to that of atom 12. At the highest image its neighbours are O at 2.25, Na at 2.30, Na at 2.30, Na at 2.76, O at 2.76, O at 2.77 Å.

| Path (Å) | x | y | z | Energy (eV) |
| --- | --- | --- | --- | --- |
| 0.00 | 0.114 | -0.760 | 0.722 | 0.119 |
| 0.65 | 0.118 | -0.654 | 0.732 | 0.367 |
| 1.30 | 0.124 | -0.527 | 0.745 | 0.879 |
| 1.94 | 0.129 | -0.388 | 0.755 | 1.353 |
| 2.56 | 0.131 | -0.245 | 0.759 | 1.565 |
| 3.21 | 0.128 | -0.095 | 0.754 | 1.302 |
| 3.85 | 0.123 | 0.043 | 0.743 | 0.814 |
| 4.48 | 0.116 | 0.165 | 0.731 | 0.326 |
| 5.10 | 0.113 | 0.261 | 0.723 | 0.118 |

Hop 24 takes the ion from the site of atom 13 in cell [0 −1 0] to that of atom 13. At the highest image its neighbours are Na at 2.17, O at 2.32, Na at 2.46, O at 2.48, O at 2.48, Cs at 2.94 Å.

| Path (Å) | x | y | z | Energy (eV) |
| --- | --- | --- | --- | --- |
| 0.00 | 0.614 | -0.248 | 0.725 | 0.121 |
| 1.06 | 0.604 | -0.241 | 0.724 | 0.142 |
| 2.13 | 0.603 | -0.167 | 0.711 | 0.455 |
| 3.20 | 0.612 | 0.017 | 0.689 | 1.285 |
| 4.29 | 0.653 | 0.252 | 0.679 | 1.906 |
| 5.35 | 0.613 | 0.481 | 0.689 | 1.306 |
| 6.40 | 0.602 | 0.663 | 0.710 | 0.482 |
| 7.44 | 0.603 | 0.742 | 0.724 | 0.147 |
| 8.48 | 0.614 | 0.749 | 0.725 | 0.121 |

Hop 25 takes the ion from the site of atom 9 in cell [0 0 0] to that of atom 8. At the highest image its neighbours are O at 2.24, Na at 2.31, Na at 2.32, Na at 2.69, Na at 2.72, O at 2.74 Å.

| Path (Å) | x | y | z | Energy (eV) |
| --- | --- | --- | --- | --- |
| 0.00 | 0.255 | 0.244 | 0.000 | 0.001 |
| 0.64 | 0.263 | 0.327 | 0.012 | 0.170 |
| 1.29 | 0.281 | 0.438 | 0.028 | 0.609 |
| 1.95 | 0.315 | 0.550 | 0.048 | 1.077 |
| 2.63 | 0.378 | 0.647 | 0.069 | 1.331 |
| 3.28 | 0.478 | 0.702 | 0.089 | 1.124 |
| 3.95 | 0.600 | 0.730 | 0.108 | 0.666 |
| 4.63 | 0.728 | 0.741 | 0.126 | 0.198 |
| 5.32 | 0.826 | 0.747 | 0.139 | 0.005 |

Hop 26 takes the ion from the site of atom 9 in cell [1 0 0] to that of atom 8. At the highest image its neighbours are O at 2.24, Na at 2.31, Na at 2.32, Na at 2.70, Na at 2.72, O at 2.74 Å.

| Path (Å) | x | y | z | Energy (eV) |
| --- | --- | --- | --- | --- |
| 0.00 | 1.247 | 0.244 | 0.000 | 0.001 |
| 0.64 | 1.248 | 0.333 | 0.012 | 0.184 |
| 1.29 | 1.246 | 0.445 | 0.029 | 0.630 |
| 1.95 | 1.232 | 0.557 | 0.048 | 1.096 |
| 2.62 | 1.190 | 0.651 | 0.069 | 1.336 |
| 3.28 | 1.108 | 0.706 | 0.089 | 1.118 |
| 3.93 | 1.007 | 0.732 | 0.108 | 0.670 |
| 4.58 | 0.902 | 0.743 | 0.125 | 0.218 |
| 5.25 | 0.813 | 0.747 | 0.139 | 0.006 |

Hop 27 takes the ion from the site of atom 11 in cell [−1 −1 −1] to that of atom 9. At the highest image its neighbours are O at 2.24, Na at 2.31, Na at 2.32, Na at 2.70, Na at 2.71, O at 2.76 Å.

| Path (Å) | x | y | z | Energy (eV) |
| --- | --- | --- | --- | --- |
| 0.00 | -0.315 | -0.256 | -0.139 | 0.005 |
| 0.67 | -0.304 | -0.166 | -0.126 | 0.196 |
| 1.33 | -0.285 | -0.051 | -0.109 | 0.648 |
| 2.00 | -0.250 | 0.061 | -0.089 | 1.110 |
| 2.66 | -0.185 | 0.154 | -0.069 | 1.333 |
| 3.31 | -0.084 | 0.207 | -0.049 | 1.108 |
| 3.96 | 0.035 | 0.232 | -0.030 | 0.657 |
| 4.62 | 0.159 | 0.242 | -0.013 | 0.199 |
| 5.29 | 0.256 | 0.247 | 0.000 | 0.002 |

Hop 28 takes the ion from the site of atom 11 in cell [0 −1 −1] to that of atom 9. At the highest image its neighbours are O at 2.24, Na at 2.31, Na at 2.32, Na at 2.70, Na at 2.72, O at 2.75 Å.

| Path (Å) | x | y | z | Energy (eV) |
| --- | --- | --- | --- | --- |
| 0.00 | 0.677 | -0.256 | -0.139 | 0.006 |
| 0.66 | 0.679 | -0.169 | -0.127 | 0.183 |
| 1.33 | 0.676 | -0.054 | -0.109 | 0.638 |
| 2.01 | 0.660 | 0.062 | -0.090 | 1.112 |
| 2.69 | 0.614 | 0.156 | -0.068 | 1.333 |
| 3.34 | 0.532 | 0.208 | -0.048 | 1.094 |
| 3.98 | 0.432 | 0.233 | -0.029 | 0.641 |
| 4.65 | 0.326 | 0.243 | -0.012 | 0.188 |
| 5.32 | 0.244 | 0.247 | 0.000 | 0.002 |

Hop 29 takes the ion from the site of atom 13 in cell [−1 0 0] to that of atom 11. At the highest image its neighbours are Na at 2.48, Na at 2.50, Na at 2.51, Na at 2.51, Na at 2.51, Na at 2.53 Å.

| Path (Å) | x | y | z | Energy (eV) |
| --- | --- | --- | --- | --- |
| 0.00 | -0.384 | 0.751 | 0.725 | 0.002 |
| 0.71 | -0.271 | 0.751 | 0.738 | 0.204 |
| 1.41 | -0.128 | 0.751 | 0.756 | 0.703 |
| 2.12 | 0.017 | 0.751 | 0.774 | 1.217 |
| 2.84 | 0.160 | 0.751 | 0.792 | 1.485 |
| 3.50 | 0.288 | 0.751 | 0.810 | 1.297 |
| 4.18 | 0.423 | 0.751 | 0.828 | 0.842 |
| 4.88 | 0.561 | 0.751 | 0.846 | 0.351 |
| 5.58 | 0.676 | 0.750 | 0.861 | 0.121 |

Hop 30 takes the ion from the site of atom 15 in cell [−1 0 0] to that of atom 14. At the highest image its neighbours are Na at 2.48, Na at 2.50, Na at 2.50, Na at 2.51, Na at 2.51, Na at 2.54 Å.

| Path (Å) | x | y | z | Energy (eV) |
| --- | --- | --- | --- | --- |
| 0.00 | -0.610 | 0.251 | 0.275 | 0.002 |
| 0.71 | -0.505 | 0.250 | 0.262 | 0.226 |
| 1.43 | -0.378 | 0.250 | 0.243 | 0.746 |
| 2.14 | -0.250 | 0.250 | 0.224 | 1.255 |
| 2.84 | -0.128 | 0.250 | 0.207 | 1.487 |
| 3.53 | -0.014 | 0.250 | 0.189 | 1.266 |
| 4.21 | 0.103 | 0.250 | 0.171 | 0.800 |
| 4.88 | 0.218 | 0.250 | 0.153 | 0.330 |
| 5.57 | 0.313 | 0.250 | 0.139 | 0.122 |

A hop's forward barrier is its saddle less its start, and its backward one the saddle less its end. The last column is the furthest that any other atom ends from where it began, which is large when the hop rearranges its surroundings.

| Hop | Length (Å) | Start (eV) | Saddle (eV) | End (eV) | Forward (eV) | Back (eV) | Steps | Others move (Å) |
| --- | --- | --- | --- | --- | --- | --- | --- | --- |
| 1 | 2.74 | 0.002 | 0.308 | 0.121 | 0.307 | 0.187 | 47 | 0.29 |
| 2 | 2.74 | 0.000 | 0.309 | 0.119 | 0.309 | 0.190 | 53 | 0.29 |
| 3 | 2.74 | 0.119 | 0.314 | 0.121 | 0.196 | 0.194 | 60 | 0.32 |
| 4 | 2.74 | 0.006 | 0.252 | 0.006 | 0.246 | 0.246 | 55 | 0.31 |
| 5 | 2.74 | 0.001 | 0.244 | 0.002 | 0.243 | 0.242 | 41 | 0.30 |
| 6 | 2.74 | 0.002 | 0.244 | 0.002 | 0.242 | 0.242 | 50 | 0.30 |
| 7 | 2.74 | 0.006 | 0.253 | 0.005 | 0.247 | 0.247 | 59 | 0.30 |
| 8 | 2.74 | 0.122 | 0.313 | 0.119 | 0.191 | 0.194 | 48 | 0.32 |
| 9 | 2.75 | 0.001 | 0.240 | 0.006 | 0.239 | 0.234 | 53 | 0.30 |
| 10 | 2.75 | 0.006 | 0.243 | 0.001 | 0.237 | 0.242 | 51 | 0.30 |
| 11 | 3.87 | 0.001 | 1.325 | 0.119 | 1.324 | 1.206 | 159 | 0.42 |
| 12 | 3.87 | 0.001 | 1.326 | 0.119 | 1.324 | 1.206 | 170 | 0.42 |
| 13 | 3.87 | 0.002 | 1.407 | 0.001 | 1.405 | 1.406 | 56 | 0.40 |
| 14 | 3.87 | 0.006 | 1.403 | 0.005 | 1.397 | 1.398 | 56 | 0.41 |
| 15 | 3.87 | 0.002 | 1.348 | 0.001 | 1.346 | 1.346 | 33 | 0.41 |
| 16 | 3.87 | 0.119 | 1.732 | 0.119 | 1.612 | 1.612 | 57 | 0.40 |
| 17 | 3.87 | 0.121 | 1.561 | 0.121 | 1.440 | 1.440 | 47 | 0.38 |
| 18 | 3.87 | 0.001 | 1.376 | 0.121 | 1.375 | 1.255 | 40 | 0.42 |
| 19 | 3.87 | 0.001 | 1.379 | 0.121 | 1.378 | 1.258 | 37 | 0.42 |
| 20 | 3.88 | 0.001 | 1.356 | 0.001 | 1.354 | 1.355 | 57 | 0.40 |
| 21 | 3.88 | 0.006 | 1.412 | 0.005 | 1.407 | 1.407 | 59 | 0.41 |
| 22 | 3.88 | 0.002 | 1.417 | 0.001 | 1.416 | 1.416 | 57 | 0.41 |
| 23 | 3.88 | 0.119 | 1.565 | 0.118 | 1.447 | 1.447 | 58 | 0.38 |
| 24 | 3.88 | 0.121 | 1.906 | 0.121 | 1.785 | 1.785 | 65 | 0.39 |
| 25 | 3.88 | 0.001 | 1.331 | 0.005 | 1.330 | 1.325 | 59 | 0.41 |
| 26 | 3.88 | 0.001 | 1.336 | 0.006 | 1.335 | 1.330 | 35 | 0.41 |
| 27 | 3.88 | 0.005 | 1.333 | 0.002 | 1.327 | 1.331 | 42 | 0.41 |
| 28 | 3.89 | 0.006 | 1.333 | 0.002 | 1.327 | 1.331 | 51 | 0.41 |
| 29 | 4.74 | 0.002 | 1.485 | 0.121 | 1.483 | 1.364 | 57 | 0.34 |
| 30 | 4.74 | 0.002 | 1.487 | 0.122 | 1.485 | 1.365 | 46 | 0.35 |

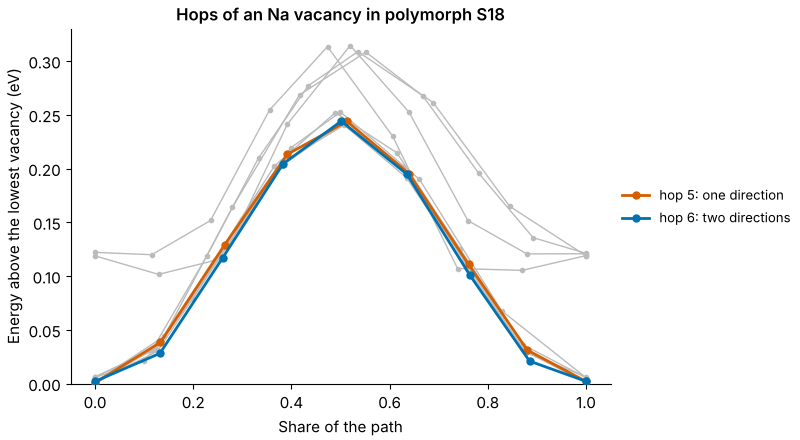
The energy along the ten lowest hops of an Na vacancy in polymorph S18, with a point for each image of the band. The coloured ones are those that first open a way across the crystal.

The ends also give a vacancy's energy on each kind of site. Where the lowest and highest differ, the vacancy can relax in more than one way.

| Atoms | Lowest end (eV) | Highest end (eV) |
| --- | --- | --- |
| 7 and 8 | 0.000 | 0.002 |
| 11 and 14 | 0.001 | 0.002 |
| 9 and 10 | 0.005 | 0.006 |
| 12 and 16 | 0.118 | 0.119 |
| 13 and 15 | 0.121 | 0.122 |

An easy hop may only rattle a vacancy between two sites. So the hops and their copies under the symmetry were added in order of their saddles, until they joined a site to its own image in another cell. That saddle, measured from the lowest vacancy, is the barrier to crossing the crystal.

| Crosses | Barrier (eV) | Set by hop |
| --- | --- | --- |
| along [0 1 0] | 0.244 | 5 |
| within the (0 0 1) planes | 0.244 | 6 |

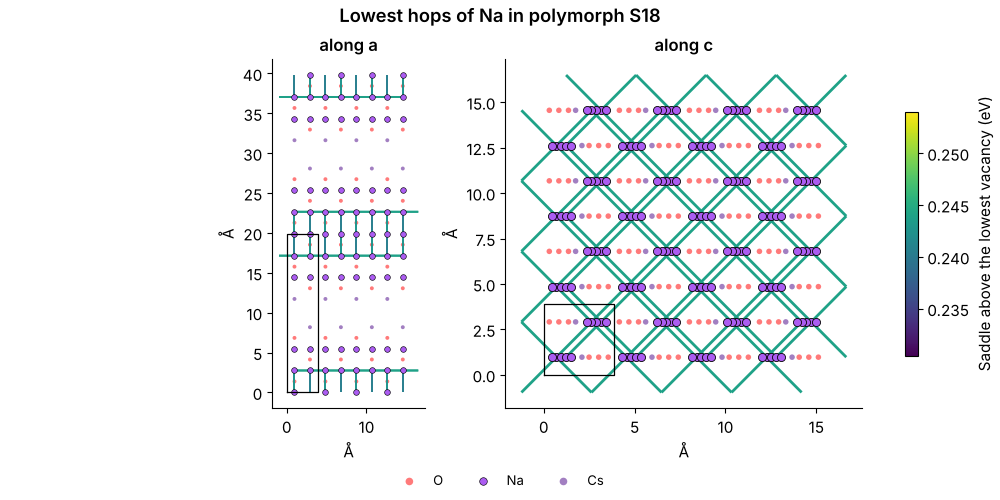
The Na sites of polymorph S18 (outlined) and the hops between them whose saddles lie at most 0.24 eV above the lowest vacancy, drawn as straight lines and coloured by that height. They cross the crystal within the (0 0 1) planes. The black outline is the smallest cell (a, b, c = 3.87, 3.88, 20.00 Å; α, β, γ = 90°, 96°, 90°), whose axes needn't be the conventional cell's. Hops that overlap in projection may lie at different depths.

A vacancy's strain and charge reach its images, so the limiting hops were found again in 5×5×1 cells (450 sites, 19.3 Å wide). The largest of the changes in a hop's forward barrier, its backward barrier and its saddle's height above the band's lowest point is taken as the error, or 0.01 eV if it's less.

| Hop | The band's energies in the larger box (eV) | Forward and back there (eV) | In the first box (eV) |
| --- | --- | --- | --- |
| 5 | 0.000, 0.029, 0.109, 0.190, 0.220, 0.197, 0.117, 0.032, 0.002 | 0.220, 0.218 | 0.243, 0.242 |
| 6 | 0.000, 0.028, 0.109, 0.193, 0.220, 0.194, 0.117, 0.034, 0.000 | 0.220, 0.219 | 0.242, 0.242 |

An Na vacancy crosses the crystal along [0 1 0] over 0.24 ± 0.02 eV and within the (0 0 1) planes over 0.24 ± 0.02 eV. The error is the change in the limiting hop's own barrier in a larger box,
  though a way in more directions may need an earlier row's hop too, and share its error. It leaves out any change in that hop's height above the lowest vacancy, and the potential's own error. No chain of the hops tried crosses it in the third direction.

With no vacancies put in, the molecular dynamics of the perfect crystal resolved a D for Na at 1125 K (only as an upper limit at 1125 K). At 1125 K it was at most 6.1 × 10⁻⁷ cm²/s, with 25 of 160 atoms beyond 2 Å and 0 beyond 6 Å. Of the other atoms 0% went beyond 2 Å.

### A check in DFT

Hop 5, which sets a crossing, was found again in 2×2×1 cells (71 atoms, 7.7 Å wide). VASP then gave the energies of its lower end and its saddle in r²SCAN+rVV10, at 600 eV on a 2×2×1 mesh, with the same charge and without relaxing again. The forces that DFT finds there show how far the geometries are from its own.

| Point | Energy (eV) | Gap (eV) | Largest force (eV/Å) | Root mean square (eV/Å) | On the ion (eV/Å) |
| --- | --- | --- | --- | --- | --- |
| Lower end | -570.2008 | 1.70 | 0.172 | 0.062 | 0.014 |
| Saddle | -569.9322 | 1.74 | 0.170 | 0.060 | 0.023 |

In the potential, that box's band has energies of 0.000, 0.067, 0.202, 0.256, 0.218, 0.139, 0.053, 0.003, 0.000 eV, so its barrier is 0.256 − (0.000) = 0.256 eV. DFT's is -569.9322 − (-570.2008) = 0.269 eV.

For one limiting hop in a box of 71 atoms, r²SCAN+rVV10 gives 0.27 eV at the potential's geometries, where the potential gives 0.26. This is the hop's own barrier, from its lower end, which in the first box was 0.24 eV.

### Hops of an O vacancy

Taking out one O ion leaves a cell of charge +2, by the nominal charges, and that was given to the potential. The box was 3×3×1 cells, with 162 sites and a width of 11.6 Å. All energies are differences at one charge. In P2_1/m the cell's 6 O sites are of 3 kinds, with 17 distinct hops of up to 6.5 Å. All were calculated. A longer hop, or a way through another element's sites, can be easier, so the barriers below are upper bounds in that respect.

For each hop both ends were relaxed, and a band of seven images between them was relaxed with its highest image climbing to the saddle, until no nudged force was over 0.03 eV/Å. Each band follows, with the moving ion's fractional coordinates. Energies are measured from the lowest point of all the bands, which is the vacancy's lowest form and can lie between two sites. A band can settle on a ridge or fail to converge, so those that failed, and those within 0.25 eV of the highest crossing, were tried twice more from other starts. The lowest is kept.

Hop 1 takes the ion from the site of atom 4 in cell [0 0 0] to that of atom 3. At the highest image its neighbours are Na at 2.08, Na at 2.08, Na at 2.51, Na at 2.53, Na at 2.83, Na at 2.84 Å.

| Path (Å) | x | y | z | Energy (eV) |
| --- | --- | --- | --- | --- |
| 0.00 | 0.645 | 0.252 | 0.791 | 0.001 |
| 0.82 | 0.617 | 0.274 | 0.785 | 0.107 |
| 1.64 | 0.541 | 0.341 | 0.769 | 0.652 |
| 2.46 | 0.425 | 0.449 | 0.754 | 1.485 |
| 3.27 | 0.297 | 0.568 | 0.737 | 1.815 |
| 4.05 | 0.225 | 0.626 | 0.707 | 1.593 |
| 4.83 | 0.158 | 0.682 | 0.681 | 1.174 |
| 5.62 | 0.101 | 0.730 | 0.664 | 0.946 |
| 6.40 | 0.084 | 0.748 | 0.659 | 0.936 |

Hop 2 takes the ion from the site of atom 6 in cell [−1 0 0] to that of atom 5. At the highest image its neighbours are Na at 2.08, Na at 2.08, Na at 2.52, Na at 2.54, Na at 2.80, Na at 2.82 Å.

| Path (Å) | x | y | z | Energy (eV) |
| --- | --- | --- | --- | --- |
| 0.00 | -0.076 | 0.256 | 0.340 | 0.935 |
| 0.75 | -0.059 | 0.278 | 0.334 | 0.962 |
| 1.51 | -0.020 | 0.327 | 0.316 | 1.227 |
| 2.26 | 0.020 | 0.381 | 0.290 | 1.629 |
| 3.00 | 0.059 | 0.435 | 0.262 | 1.818 |
| 3.82 | 0.174 | 0.557 | 0.245 | 1.455 |
| 4.63 | 0.274 | 0.663 | 0.231 | 0.624 |
| 5.43 | 0.331 | 0.728 | 0.215 | 0.101 |
| 6.23 | 0.351 | 0.749 | 0.209 | 0.000 |

Hop 3 takes the ion from the site of atom 1 in cell [−1 0 0] to that of atom 1. At the highest image its neighbours are Na at 2.10, Na at 2.11, Na at 2.38, Na at 2.38, Na at 2.61, Na at 2.62 Å.

| Path (Å) | x | y | z | Energy (eV) |
| --- | --- | --- | --- | --- |
| 0.00 | -0.780 | 0.750 | 0.931 | 0.930 |
| 0.66 | -0.706 | 0.735 | 0.930 | 1.111 |
| 1.32 | -0.586 | 0.683 | 0.930 | 1.819 |
| 1.98 | -0.461 | 0.605 | 0.930 | 2.577 |
| 2.64 | -0.330 | 0.526 | 0.930 | 2.812 |
| 3.39 | -0.165 | 0.582 | 0.930 | 2.744 |
| 4.13 | -0.018 | 0.669 | 0.930 | 2.038 |
| 4.88 | 0.122 | 0.732 | 0.930 | 1.174 |
| 5.63 | 0.212 | 0.750 | 0.931 | 0.929 |

Hop 4 takes the ion from the site of atom 3 in cell [−1 0 0] to that of atom 3. At the highest image its neighbours are Na at 2.10, Cs at 2.60, Cs at 2.60, Na at 3.21, Na at 3.21, Na at 3.24 Å. The tries that converged had saddles at 1.018, 1.017 and 1.017 eV.

| Path (Å) | x | y | z | Energy (eV) |
| --- | --- | --- | --- | --- |
| 0.00 | -0.900 | 0.751 | 0.655 | 0.001 |
| 0.57 | -0.803 | 0.751 | 0.652 | 0.116 |
| 1.16 | -0.682 | 0.751 | 0.648 | 0.446 |
| 1.74 | -0.554 | 0.751 | 0.644 | 0.837 |
| 2.31 | -0.421 | 0.751 | 0.643 | 1.017 |
| 2.87 | -0.289 | 0.750 | 0.645 | 0.813 |
| 3.43 | -0.162 | 0.750 | 0.648 | 0.434 |
| 3.98 | -0.043 | 0.750 | 0.652 | 0.120 |
| 4.54 | 0.058 | 0.750 | 0.655 | 0.001 |

Hop 5 takes the ion from the site of atom 4 in cell [−1 0 0] to that of atom 4. At the highest image its neighbours are Na at 2.12, Na at 2.13, Na at 2.43, Na at 2.43, Na at 2.50, Na at 2.53 Å.

| Path (Å) | x | y | z | Energy (eV) |
| --- | --- | --- | --- | --- |
| 0.00 | -0.350 | 0.250 | 0.793 | 0.935 |
| 0.72 | -0.277 | 0.264 | 0.789 | 1.137 |
| 1.45 | -0.149 | 0.312 | 0.786 | 1.861 |
| 2.17 | -0.008 | 0.392 | 0.786 | 2.611 |
| 2.89 | 0.138 | 0.470 | 0.786 | 2.762 |
| 3.64 | 0.291 | 0.390 | 0.786 | 2.607 |
| 4.38 | 0.435 | 0.308 | 0.786 | 1.831 |
| 5.11 | 0.568 | 0.263 | 0.789 | 1.118 |
| 5.83 | 0.644 | 0.250 | 0.793 | 0.935 |

Hop 6 takes the ion from the site of atom 1 in cell [0 −1 0] to that of atom 1. At the highest image its neighbours are Na at 2.11, Na at 2.11, Na at 2.42, Na at 2.42, Na at 2.49, Na at 2.50 Å.

| Path (Å) | x | y | z | Energy (eV) |
| --- | --- | --- | --- | --- |
| 0.00 | 0.216 | -0.246 | 0.931 | 0.928 |
| 0.73 | 0.233 | -0.156 | 0.930 | 1.173 |
| 1.45 | 0.293 | -0.023 | 0.930 | 1.999 |
| 2.17 | 0.379 | 0.116 | 0.930 | 2.726 |
| 2.89 | 0.454 | 0.265 | 0.930 | 2.825 |
| 3.58 | 0.373 | 0.403 | 0.930 | 2.677 |
| 4.28 | 0.289 | 0.534 | 0.930 | 1.930 |
| 4.97 | 0.232 | 0.661 | 0.930 | 1.154 |
| 5.66 | 0.215 | 0.746 | 0.931 | 0.928 |

Hop 7 takes the ion from the site of atom 3 in cell [0 −1 0] to that of atom 3. At the highest image its neighbours are Na at 2.10, Cs at 2.61, Cs at 2.61, Na at 3.19, Na at 3.19, Na at 3.25 Å. The tries that converged had saddles at 1.009, 1.009 and 1.009 eV.

| Path (Å) | x | y | z | Energy (eV) |
| --- | --- | --- | --- | --- |
| 0.00 | 0.080 | -0.228 | 0.655 | 0.001 |
| 0.57 | 0.075 | -0.125 | 0.652 | 0.131 |
| 1.14 | 0.070 | -0.006 | 0.648 | 0.450 |
| 1.70 | 0.066 | 0.120 | 0.644 | 0.826 |
| 2.26 | 0.065 | 0.250 | 0.643 | 1.009 |
| 2.83 | 0.066 | 0.382 | 0.644 | 0.818 |
| 3.40 | 0.070 | 0.511 | 0.648 | 0.434 |
| 3.97 | 0.075 | 0.630 | 0.652 | 0.119 |
| 4.52 | 0.079 | 0.728 | 0.656 | 0.000 |

Hop 8 takes the ion from the site of atom 4 in cell [0 −1 0] to that of atom 4. At the highest image its neighbours are Na at 2.13, Na at 2.14, Na at 2.41, Na at 2.47, Na at 2.51, Na at 2.66 Å.

| Path (Å) | x | y | z | Energy (eV) |
| --- | --- | --- | --- | --- |
| 0.00 | 0.647 | -0.746 | 0.793 | 0.935 |
| 1.31 | 0.656 | -0.737 | 0.792 | 0.924 |
| 2.63 | 0.716 | -0.541 | 0.785 | 1.828 |
| 3.97 | 0.858 | -0.270 | 0.784 | 2.698 |
| 4.85 | 0.771 | -0.085 | 0.783 | 2.476 |
| 5.74 | 0.691 | 0.089 | 0.785 | 1.548 |
| 6.64 | 0.659 | 0.222 | 0.791 | 0.962 |
| 7.53 | 0.650 | 0.248 | 0.793 | 0.919 |
| 8.43 | 0.647 | 0.247 | 0.793 | 0.935 |

Hop 9 takes the ion from the site of atom 2 in cell [0 0 1] to that of atom 1. At the highest image its neighbours are Na at 2.09, Na at 2.09, Na at 2.35, Na at 2.35, Na at 2.67, Na at 2.68 Å.

| Path (Å) | x | y | z | Energy (eV) |
| --- | --- | --- | --- | --- |
| 0.00 | 0.782 | 0.252 | 1.068 | 0.929 |
| 0.61 | 0.770 | 0.262 | 1.065 | 0.944 |
| 1.22 | 0.728 | 0.297 | 1.051 | 1.245 |
| 1.80 | 0.690 | 0.324 | 1.029 | 1.904 |
| 2.39 | 0.657 | 0.344 | 1.004 | 2.519 |
| 2.97 | 0.622 | 0.368 | 0.978 | 2.722 |
| 4.02 | 0.453 | 0.526 | 0.958 | 2.461 |
| 5.07 | 0.296 | 0.676 | 0.944 | 1.273 |
| 6.12 | 0.218 | 0.748 | 0.932 | 0.929 |

Hop 10 takes the ion from the site of atom 2 in cell [−1 0 1] to that of atom 1. At the highest image its neighbours are Na at 2.09, Na at 2.10, Na at 2.38, Na at 2.39, Na at 2.55, Na at 2.57 Å.

| Path (Å) | x | y | z | Energy (eV) |
| --- | --- | --- | --- | --- |
| 0.00 | -0.215 | 0.252 | 1.067 | 0.930 |
| 0.84 | -0.207 | 0.258 | 1.067 | 0.929 |
| 1.69 | -0.146 | 0.325 | 1.057 | 1.283 |
| 2.57 | -0.026 | 0.450 | 1.046 | 2.302 |
| 3.45 | 0.110 | 0.589 | 1.037 | 2.710 |
| 4.39 | 0.145 | 0.646 | 0.997 | 2.536 |
| 5.33 | 0.167 | 0.687 | 0.959 | 1.505 |
| 6.28 | 0.208 | 0.742 | 0.933 | 0.934 |
| 7.22 | 0.214 | 0.748 | 0.933 | 0.930 |

Hop 12 takes the ion from the site of atom 4 in cell [0 0 0] to that of atom 1. At the highest image its neighbours are Na at 2.08, Na at 2.09, Na at 2.36, Na at 2.36, Na at 2.67, Na at 2.68 Å.

| Path (Å) | x | y | z | Energy (eV) |
| --- | --- | --- | --- | --- |
| 0.00 | 0.646 | 0.252 | 0.794 | 0.930 |
| 0.69 | 0.619 | 0.284 | 0.800 | 1.008 |
| 1.38 | 0.550 | 0.359 | 0.812 | 1.564 |
| 2.09 | 0.450 | 0.463 | 0.820 | 2.399 |
| 2.79 | 0.341 | 0.575 | 0.827 | 2.730 |
| 3.57 | 0.289 | 0.642 | 0.858 | 2.627 |
| 4.34 | 0.270 | 0.678 | 0.890 | 1.934 |
| 5.09 | 0.242 | 0.719 | 0.917 | 1.146 |
| 5.84 | 0.217 | 0.748 | 0.930 | 0.935 |

Hop 13 takes the ion from the site of atom 3 in cell [0 0 0] to that of atom 1. At the highest image its neighbours are Na at 2.12, Na at 2.12, Na at 2.12, Na at 2.12, Na at 2.84, Na at 2.84 Å.

| Path (Å) | x | y | z | Energy (eV) |
| --- | --- | --- | --- | --- |
| 0.00 | 0.079 | 0.751 | 0.655 | 0.929 |
| 0.71 | 0.093 | 0.751 | 0.683 | 1.398 |
| 1.43 | 0.109 | 0.751 | 0.715 | 2.479 |
| 2.16 | 0.126 | 0.751 | 0.750 | 2.977 |
| 3.03 | 0.145 | 0.751 | 0.788 | 2.743 |
| 3.91 | 0.159 | 0.749 | 0.815 | 2.736 |
| 4.82 | 0.180 | 0.749 | 0.856 | 2.604 |
| 5.72 | 0.200 | 0.749 | 0.897 | 1.092 |
| 6.63 | 0.217 | 0.750 | 0.932 | 0.001 |

Hop 14 takes the ion from the site of atom 1 in cell [−1 −1 0] to that of atom 1. At the highest image its neighbours are Na at 2.15, Na at 2.15, Na at 2.16, Na at 2.16, Na at 2.72, Na at 2.74 Å.

| Path (Å) | x | y | z | Energy (eV) |
| --- | --- | --- | --- | --- |
| 0.00 | -0.790 | -0.254 | 0.931 | 0.929 |
| 0.84 | -0.690 | -0.155 | 0.930 | 1.665 |
| 1.68 | -0.555 | -0.020 | 0.930 | 3.380 |
| 2.50 | -0.417 | 0.118 | 0.930 | 4.062 |
| 3.32 | -0.289 | 0.247 | 0.930 | 3.960 |
| 4.15 | -0.164 | 0.373 | 0.930 | 4.060 |
| 4.99 | -0.023 | 0.513 | 0.930 | 3.452 |
| 5.84 | 0.115 | 0.650 | 0.930 | 1.721 |
| 6.70 | 0.221 | 0.755 | 0.931 | 0.928 |

Hop 15 takes the ion from the site of atom 3 in cell [−1 −1 0] to that of atom 3. At the highest image its neighbours are Na at 2.35, Na at 2.35, Na at 2.50, Na at 2.50, Cs at 2.55, Cs at 2.55 Å.

| Path (Å) | x | y | z | Energy (eV) |
| --- | --- | --- | --- | --- |
| 0.00 | -0.919 | -0.247 | 0.653 | 0.001 |
| 1.79 | -0.933 | -0.255 | 0.654 | 0.191 |
| 3.61 | -0.904 | -0.259 | 0.654 | 0.421 |
| 5.42 | -0.656 | -0.059 | 0.631 | 1.192 |
| 7.23 | -0.419 | 0.246 | 0.643 | 1.957 |
| 8.68 | -0.247 | 0.497 | 0.630 | 1.493 |
| 10.13 | -0.025 | 0.695 | 0.644 | 0.517 |
| 11.57 | 0.033 | 0.737 | 0.651 | 0.106 |
| 13.00 | 0.074 | 0.747 | 0.653 | 0.001 |

Hop 16 takes the ion from the site of atom 4 in cell [−1 −1 0] to that of atom 4. At the highest image its neighbours are Na at 2.15, Na at 2.15, Na at 2.17, Na at 2.18, Na at 2.63, Na at 2.64 Å.

| Path (Å) | x | y | z | Energy (eV) |
| --- | --- | --- | --- | --- |
| 0.00 | -0.358 | -0.755 | 0.792 | 0.936 |
| 0.83 | -0.257 | -0.651 | 0.789 | 1.705 |
| 1.66 | -0.124 | -0.518 | 0.789 | 3.405 |
| 2.50 | 0.019 | -0.376 | 0.789 | 4.059 |
| 3.35 | 0.146 | -0.250 | 0.790 | 3.945 |
| 4.21 | 0.272 | -0.122 | 0.789 | 4.060 |
| 5.05 | 0.414 | 0.019 | 0.789 | 3.397 |
| 5.87 | 0.547 | 0.152 | 0.789 | 1.701 |
| 6.70 | 0.652 | 0.254 | 0.792 | 0.935 |

Hop 17 takes the ion from the site of atom 4 in cell [0 0 −1] to that of atom 2. At the highest image its neighbours are Na at 2.14, Na at 2.14, Na at 2.14, Na at 2.14, Na at 2.76, Na at 2.77 Å.

| Path (Å) | x | y | z | Energy (eV) |
| --- | --- | --- | --- | --- |
| 0.00 | 0.646 | 0.249 | -0.208 | 0.929 |
| 0.82 | 0.663 | 0.250 | -0.176 | 1.823 |
| 1.65 | 0.681 | 0.250 | -0.138 | 3.422 |
| 2.49 | 0.701 | 0.250 | -0.099 | 3.840 |
| 3.35 | 0.718 | 0.250 | -0.065 | 3.738 |
| 4.22 | 0.736 | 0.250 | -0.028 | 3.854 |
| 4.97 | 0.753 | 0.250 | 0.006 | 3.239 |
| 5.74 | 0.770 | 0.250 | 0.041 | 1.742 |
| 6.53 | 0.785 | 0.250 | 0.070 | 0.936 |

A hop's forward barrier is its saddle less its start, and its backward one the saddle less its end. The last column is the furthest that any other atom ends from where it began, which is large when the hop rearranges its surroundings.

| Hop | Length (Å) | Start (eV) | Saddle (eV) | End (eV) | Forward (eV) | Back (eV) | Steps | Others move (Å) |
| --- | --- | --- | --- | --- | --- | --- | --- | --- |
| 1 | 3.85 | 0.001 | 1.815 | 0.936 | 1.814 | 0.880 | 78 | 0.56 |
| 2 | 3.86 | 0.935 | 1.818 | 0.000 | 0.882 | 1.818 | 73 | 0.54 |
| 3 | 3.87 | 0.930 | 2.812 | 0.929 | 1.882 | 1.883 | 97 | 0.59 |
| 4 | 3.87 | 0.001 | 1.017 | 0.001 | 1.016 | 1.016 | 57 | 0.55 |
| 5 | 3.87 | 0.935 | 2.762 | 0.935 | 1.826 | 1.827 | 45 | 0.59 |
| 6 | 3.88 | 0.928 | 2.825 | 0.928 | 1.897 | 1.897 | 46 | 0.59 |
| 7 | 3.88 | 0.001 | 1.009 | 0.000 | 1.008 | 1.009 | 59 | 0.54 |
| 8 | 3.88 | 0.935 | 2.698 | 0.935 | 1.762 | 1.763 | 123 | 0.59 |
| 9 | 3.88 | 0.929 | 2.722 | 0.929 | 1.793 | 1.793 | 107 | 0.60 |
| 10 | 3.88 | 0.930 | 2.710 | 0.930 | 1.780 | 1.781 | 326 | 0.58 |
| 11 | 3.89 | did not converge |  |  |  |  |  |  |
| 12 | 3.89 | 0.930 | 2.730 | 0.935 | 1.800 | 1.795 | 75 | 0.60 |
| 13 | 5.46 | 0.929 | 2.977 | 0.001 | 2.048 | 2.976 | 74 | 0.45 |
| 14 | 5.48 | 0.929 | 4.062 | 0.928 | 3.133 | 3.134 | 53 | 0.43 |
| 15 | 5.48 | 0.001 | 1.957 | 0.001 | 1.957 | 1.957 | 73 | 0.52 |
| 16 | 5.48 | 0.936 | 4.060 | 0.935 | 3.125 | 3.125 | 44 | 0.43 |
| 17 | 5.51 | 0.929 | 3.854 | 0.936 | 2.926 | 2.918 | 59 | 0.44 |

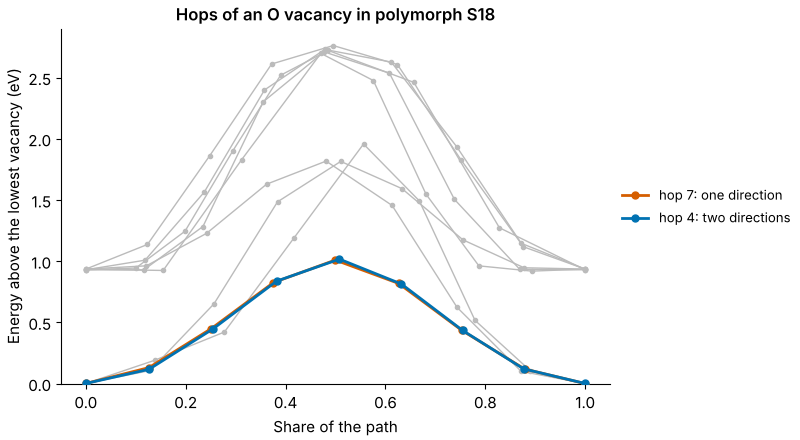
The energy along the ten lowest hops of an O vacancy in polymorph S18, with a point for each image of the band. The coloured ones are those that first open a way across the crystal.

The ends also give a vacancy's energy on each kind of site. Where the lowest and highest differ, the vacancy can relax in more than one way.

| Atoms | Lowest end (eV) | Highest end (eV) |
| --- | --- | --- |
| 3 and 6 | 0.000 | 0.001 |
| 1 and 2 | 0.928 | 0.930 |
| 4 and 5 | 0.935 | 0.936 |

An easy hop may only rattle a vacancy between two sites. So the hops and their copies under the symmetry were added in order of their saddles, until they joined a site to its own image in another cell. That saddle, measured from the lowest vacancy, is the barrier to crossing the crystal.

| Crosses | Barrier (eV) | Set by hop |
| --- | --- | --- |
| along [0 1 0] | 1.009 | 7 |
| within the (0 0 1) planes | 1.017 | 4 |

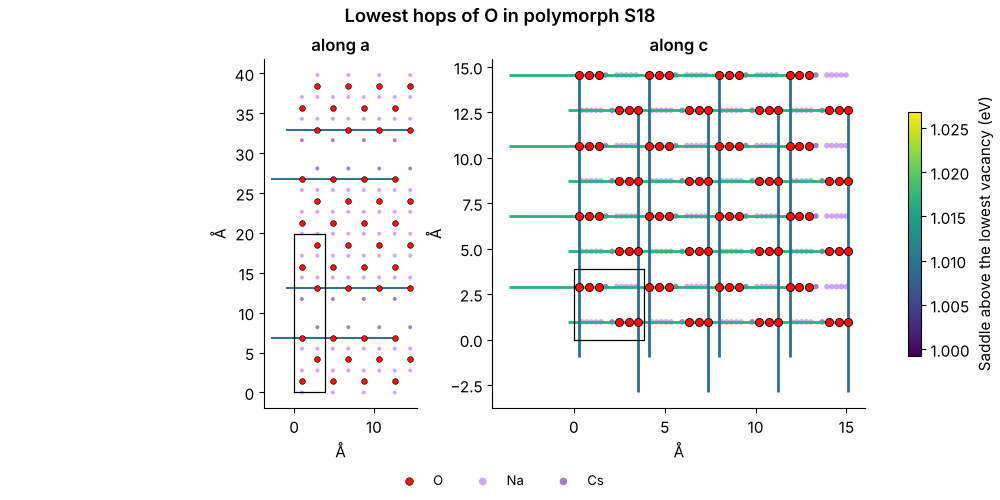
The O sites of polymorph S18 (outlined) and the hops between them whose saddles lie at most 1.02 eV above the lowest vacancy, drawn as straight lines and coloured by that height. They cross the crystal within the (0 0 1) planes. The black outline is the smallest cell (a, b, c = 3.87, 3.88, 20.00 Å; α, β, γ = 90°, 96°, 90°), whose axes needn't be the conventional cell's. Hops that overlap in projection may lie at different depths.

A vacancy's strain and charge reach its images, so the limiting hops were found again in 5×5×1 cells (450 sites, 19.3 Å wide). The largest of the changes in a hop's forward barrier, its backward barrier and its saddle's height above the band's lowest point is taken as the error, or 0.01 eV if it's less.

| Hop | The band's energies in the larger box (eV) | Forward and back there (eV) | In the first box (eV) |
| --- | --- | --- | --- |
| 4 | 0.000, 0.086, 0.342, 0.661, 0.821, 0.693, 0.374, 0.099, -0.004 | 0.821, 0.825 | 1.016, 1.016 |
| 7 | 0.000, 0.101, 0.376, 0.693, 0.810, 0.655, 0.342, 0.092, -0.004 | 0.810, 0.813 | 1.008, 1.009 |

An O vacancy crosses the crystal along [0 1 0] over 1.01 ± 0.20 eV and within the (0 0 1) planes over 1.02 ± 0.19 eV. The error is the change in the limiting hop's own barrier in a larger box,
  though a way in more directions may need an earlier row's hop too, and share its error. It leaves out any change in that hop's height above the lowest vacancy, and the potential's own error. No chain of the hops tried crosses it in the third direction. Of the 17 bands, 1 did not converge and is left out, so an easier way may exist.

With no vacancies put in, no diffusion of O through the framework was resolved in 40 ps at up to 1125 K.

### Diffusion of Na with vacancies

A perfect crystal this small has no vacancies, so 3 of its 160 Na ions were taken out, the first at random and the rest far from it, and the cell was given a charge of -3. That stands for a doped sample whose dopants don't trap the vacancies. Each run had the lattice of the perfect crystal at its temperature, settled for 10 ps and was followed for 120 ps. D is a sixth of the slope of the mean squared displacement, between a tenth and four tenths of the run, with an error from resampling the ions. A hop is a move of over 1.8 Å in 2 ps. A run counts if under a tenth of the other atoms ended over 2 Å from where they began, and either D is over three times its error with ten ions beyond 2 Å, or over twice its error with five beyond 6 Å.

| Time (ps) | 330 K (Å²) | 530 K (Å²) | 730 K (Å²) | 930 K (Å²) | 1120 K (Å²) |
| --- | --- | --- | --- | --- | --- |
| 0.1 | 0.108 | 0.184 | 0.264 | 0.370 | 0.465 |
| 0.2 | 0.099 | 0.184 | 0.288 | 0.443 | 0.609 |
| 0.3 | 0.081 | 0.151 | 0.248 | 0.408 | 0.613 |
| 0.6 | 0.087 | 0.163 | 0.266 | 0.439 | 0.661 |
| 1.1 | 0.087 | 0.170 | 0.283 | 0.487 | 0.750 |
| 2.0 | 0.087 | 0.173 | 0.318 | 0.573 | 0.937 |
| 3.6 | 0.089 | 0.189 | 0.376 | 0.718 | 1.248 |
| 6.6 | 0.093 | 0.220 | 0.495 | 0.998 | 1.819 |
| 12.0 | 0.102 | 0.270 | 0.664 | 1.510 | 2.899 |
| 18.0 | 0.113 | 0.323 | 0.853 | 2.068 | 4.175 |
| 24.0 | 0.126 | 0.369 | 1.031 | 2.600 | 5.415 |
| 30.0 | 0.135 | 0.435 | 1.207 | 3.069 | 6.714 |
| 36.0 | 0.142 | 0.470 | 1.370 | 3.571 | 7.933 |
| 42.0 | 0.164 | 0.563 | 1.573 | 3.985 | 9.252 |
| 48.0 | 0.174 | 0.585 | 1.774 | 4.504 | 10.536 |

The Nernst–Einstein conductivity is σ = n q² D / kT, which takes the ions to move independently. The second conductivity uses the displacement of all the ions together over 5 ps, which includes their correlations but is noisier, and counts hops that are later undone. Where under two ions went beyond 6 Å, the motion may be only local, and both are upper limits.

| T (K) | Hops | Ions beyond 2 Å | Beyond 6 Å | Other atoms moved (%) | D (cm²/s) | Principal values of D (cm²/s) | σ, independent (S/cm) | σ, together (S/cm) |
| --- | --- | --- | --- | --- | --- | --- | --- | --- |
| 330 | 4 | 4 | 0 | 0 | not resolved |  |  |  |
| 530 | 21 | 20 | 0 | 0 | at most 1.51e-7 ± 3.53e-8 | 2.55e-7, 1.07e-7, 9.09e-8 | 1.70e-2 | 3.55e-2 ± 6.66e-3 |
| 730 | 84 | 53 | 1 | 0 | at most 5.07e-7 ± 7.18e-8 | 6.16e-7, 6.01e-7, 3.03e-7 | 4.03e-2 | 6.83e-2 ± 1.54e-2 |
| 930 | 200 | 101 | 10 | 0 | 1.37e-6 ± 1.28e-7 | 1.58e-6, 1.38e-6, 1.15e-6 | 8.28e-2 | 1.37e-1 ± 2.71e-2 |
| 1120 | 420 | 132 | 47 | 0 | 3.53e-6 ± 2.85e-7 | 4.47e-6, 3.90e-6, 2.22e-6 | 1.72e-1 | 1.74e-1 ± 3.60e-2 |

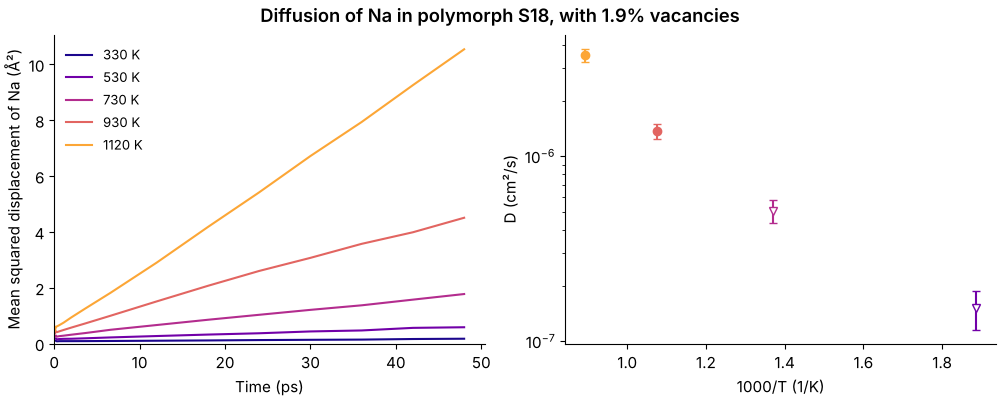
The mean squared displacement of Na in polymorph S18 with 1.9% of its sites empty, and its diffusion coefficient against inverse temperature in the runs with a resolved D and an intact framework. Open triangles are upper limits, from runs in which under two ions went 6 Å, and no line is fitted to them.

At 1120 K the slope is 0.2118 Å²/ps, so D = 0.2118/6 Å²/ps = 3.53 × 10⁻⁶ cm²/s. There n = 157/5339 Å³ = 2.94 × 10²² cm⁻³, q = e and kT = 0.0965 eV. So σ = 2.94 × 10²² × 1.602 × 10⁻¹⁹ × 3.53 × 10⁻⁶ / 0.0965 = 1.72 × 10⁻¹ S/cm.

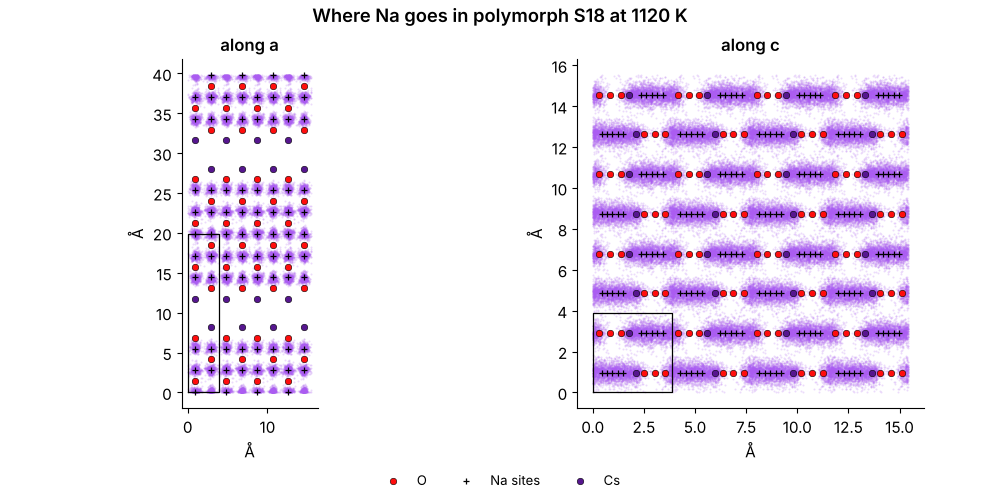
The positions that Na took in polymorph S18 at 1120 K (small dots), from 40 frames folded into one cell and repeated. Crosses are its sites at rest, and circles the other atoms.

With 3 vacancies on 160 Na sites (1.9%), Na has a D of 3.5 × 10⁻⁶ cm²/s at 1120 K, which by Nernst and Einstein is a conductivity of 1.7 × 10⁻¹ S/cm. Under three of the runs that count showed ions travelling beyond 6 Å, which is too few for an activation energy. The number of vacancies was chosen and not calculated. The perfect crystal's D at 1125 K is 6.13 × 10⁻⁷/3.53 × 10⁻⁶ = 17% of that with vacancies at 1120 K. The perfect crystal's is only an upper limit, as under two of its atoms went 6 Å.

At 1120 K the least principal value of D is 50% of the greatest, so the ions cross the crystal in all three directions, by ways for which there is no converged band.

The bands of polymorph S18 start from the undistorted cell, and after molecular dynamics at 300 K the crystal relaxes to a form 5.2 meV per atom below its undistorted cell, in which the barriers may differ.

